# Simulated properties of TiSi3PbSe9, polymorph S35

The nominal charges in TiSi3PbSe9 are Ti +4, Si +4, Pb +2 and Se -2. A structure search gave the polymorphs and their orderings their names. “The learned potential” is the interatomic potential of that search. Our DFT code, like VASP, is a plane-wave DFT code. These logs supplement a report on the compound, whose other calculations supply the inputs that aren't derived here.

S35, an ordered state, as relaxed in r²SCAN+rVV10 with no U, in fractional coordinates:
P-1; a 6.174, b 14.510, c 17.004, α 95.0, β 93.8, γ 98.5
Ti 2i 0.714 0.793 0.950
Ti 2i 0.268 0.709 0.038
Si 2i 0.485 0.649 0.442
Si 2i 0.580 0.822 0.537
Si 2i 0.928 0.579 0.330
Si 2i 0.117 0.905 0.647
Si 2i 0.148 0.809 0.834
Si 2i 0.848 0.691 0.156
Pb 2i 0.337 0.493 0.191
Pb 2i 0.737 0.014 0.801
Se 2i 0.473 0.868 0.032
Se 2i 0.520 0.634 0.961
Se 2i 0.481 0.688 0.172
Se 2i 0.436 0.678 0.574
Se 2i 0.984 0.817 0.093
Se 2i 0.261 0.528 0.366
Se 2i 0.469 0.795 0.404
Se 2i 0.815 0.597 0.455
Se 2i 0.514 0.814 0.819
Se 2i 0.996 0.723 0.284
Se 2i 0.008 0.689 0.901
Se 2i 0.993 0.774 0.706
Se 2i 0.884 0.958 0.284
Se 2i 0.973 0.578 0.079
Se 2i 0.022 0.927 0.909
Se 2i 0.481 0.941 0.616
Se 2i 0.944 0.868 0.523
Se 2i 0.770 0.459 0.247
Ti has 6 Se at 2.40–2.82 Å; Si has 4 Se at 2.21–2.34 Å; Pb has 4 or 6 Se at 2.83–3.34 Å.
By those neighbours, the Ti polyhedra share edges with one another and form chains; the Si polyhedra share corners and edges with one another and form chains; no two Pb share an anion. All the bonds between cations and anions together form a three-dimensional network.

A calculation below may use another cell or other axes, or relax the structure again.

## Charges and bonding of TiSi3PbSe9 in polymorph S35

It is one ordered structure, in space group P-1.

Bader's analysis divides space at the surfaces across which the electron density has no gradient, so that each nucleus has a basin. The basins were found in the density of all electrons, rebuilt from the projector-augmented waves, with the weights of Yu and Trinkle in critic2. The smooth valence density was then added up in them, since a grid can't resolve the cusps at the nuclei.

The cell has 56 atoms, and these vectors in Å, which fix the axes x, y and z and all fractional coordinates: a₁ = (6.1743, 0.0294, 0.0000); a₂ = (-2.2203, 14.3393, 0.0202); a₃ = (-1.1084, -1.7071, 16.8816). The density is that of r²SCAN+rVV10 in VASP at 600 eV, on a 3×2×1 mesh of k-points, and is tabulated on a grid of 90×216×250 points.

```
       N       E                     dE             d eps       ncg     rms          rms(c)
DAV:   1    -0.934033501476E+03   -0.93403E+03   -0.12598E+01  3248   0.233E+01    0.101E+01
DAV:   2    -0.935578725176E+03   -0.15452E+01   -0.11789E+01  3176   0.349E+01    0.148E+01
DAV:   3    -0.931983297577E+03    0.35954E+01   -0.71140E+00  3048   0.260E+01    0.547E+00
DAV:   4    -0.931802459521E+03    0.18084E+00   -0.71674E-01  3264   0.366E+00    0.387E+00
DAV:   5    -0.931786881049E+03    0.15578E-01   -0.73884E-01  3528   0.540E+00    0.224E+00
DAV:   6    -0.931725145257E+03    0.61736E-01   -0.13652E-01  3168   0.316E+00    0.448E-01
DAV:   7    -0.931728226451E+03   -0.30812E-02   -0.50866E-02  3448   0.102E+00    0.228E-01
DAV:   8    -0.931727888790E+03    0.33766E-03   -0.46730E-03  3152   0.371E-01    0.851E-02
DAV:   9    -0.931727864940E+03    0.23850E-04   -0.86257E-04  3312   0.126E-01    0.232E-02
DAV:  10    -0.931727875417E+03   -0.10478E-04   -0.79245E-05  2216   0.455E-02
   1 F= -.93172788E+03 E0= -.93172788E+03  d E =-.455820E-82
```

This is critic2's table, with the atoms in order of atomic number. Volumes are in bohr³, each of 0.14818 Å³. The last column has the valence electrons in each basin, and the columns cp, ncp and mult, which label the sites, aren't used. Nor are Pop and Lap, the sums of the whole density and its Laplacian, which the cusps spoil.

```
* Integrated atomic properties
# Integrable properties 1 to 4
# Id   cp   ncp   Name  Z   mult     Volume            Pop             Lap          electrons
  1    1    1      Si   14  --   6.22102853E+01  1.16419923E+01  4.22967130E-03  1.94291383E+00
  2    2    2      Si   14  --   6.22774518E+01  1.17046484E+01 -5.27651622E-02  1.95032067E+00
  3    3    3      Si   14  --   6.10160781E+01  1.16601041E+01 -9.41364463E-03  1.91990552E+00
  4    4    4      Si   14  --   6.15388164E+01  1.15651762E+01  3.44161817E-02  1.92166101E+00
  5    5    5      Si   14  --   6.12000961E+01  1.17029909E+01 -3.41475571E-01  1.94869292E+00
  6    6    6      Si   14  --   5.90759495E+01  1.20511191E+01 -4.39002484E-01  1.93130870E+00
  7    7    2      Si   14  --   6.22774518E+01  1.17046484E+01 -5.27651622E-02  1.95032067E+00
  8    8    1      Si   14  --   6.22102853E+01  1.16419923E+01  4.22967130E-03  1.94291383E+00
  9    9    4      Si   14  --   6.15388164E+01  1.15651762E+01  3.44161817E-02  1.92166101E+00
  10   10   3      Si   14  --   6.10160781E+01  1.16601041E+01 -9.41364463E-03  1.91990552E+00
  11   11   6      Si   14  --   5.90759495E+01  1.20511191E+01 -4.39002484E-01  1.93130870E+00
  12   12   5      Si   14  --   6.12000961E+01  1.17029909E+01 -3.41475571E-01  1.94869292E+00
  13   13   7      Ti   22  --   6.98130643E+01  1.94239683E+01  5.02608218E-02  1.03140632E+01
  14   14   8      Ti   22  --   6.88922720E+01  2.02241923E+01  8.98001931E-02  1.03079610E+01
  15   15   8      Ti   22  --   6.88922720E+01  2.02241923E+01  8.98001931E-02  1.03079610E+01
  16   16   7      Ti   22  --   6.98130643E+01  1.94239683E+01  5.02608218E-02  1.03140632E+01
  17   17   9      Se   34  --   2.25263583E+02  3.33496664E+01  8.96793928E-02  6.79477068E+00
  18   18   10     Se   34  --   2.12550566E+02  3.54777418E+01 -4.12122476E-02  6.80855570E+00
  19   19   11     Se   34  --   2.24413832E+02  3.35768015E+01  6.70690845E-02  6.96181963E+00
  20   20   12     Se   34  --   2.53854710E+02  3.34454531E+01 -2.34311856E-03  7.00706976E+00
  21   21   13     Se   34  --   1.95841382E+02  3.35367734E+01  4.55420230E-01  7.03031804E+00
  22   22   14     Se   34  --   2.26891072E+02  3.35070053E+01  2.30142720E-01  7.01526227E+00
  23   23   15     Se   34  --   2.49458890E+02  3.44314432E+01 -7.00769190E-02  7.01368863E+00
  24   24   16     Se   34  --   2.41668817E+02  3.37245468E+01  1.58253396E-01  7.05473794E+00
  25   25   17     Se   34  --   2.27089555E+02  3.42735725E+01  2.01961170E-01  6.97690827E+00
  26   26   18     Se   34  --   2.31558909E+02  3.44820956E+01  9.47824791E-06  7.05092567E+00
  27   27   19     Se   34  --   1.93792024E+02  3.39212497E+01 -3.05770532E-02  7.02802288E+00
  28   28   20     Se   34  --   2.47243839E+02  3.35728047E+01 -2.32282927E-01  7.05448625E+00
  29   29   21     Se   34  --   2.60986951E+02  3.44488850E+01 -5.70566499E-02  6.98038971E+00
  30   30   22     Se   34  --   2.11125471E+02  3.39952929E+01  7.96030275E-02  6.97111139E+00
  31   31   23     Se   34  --   2.15293038E+02  3.53944432E+01 -8.25612082E-02  6.94784468E+00
  32   32   24     Se   34  --   2.44416892E+02  3.45206072E+01  1.33016152E-01  7.05637001E+00
  33   33   14     Se   34  --   2.26891072E+02  3.35070053E+01  2.30142720E-01  7.01526227E+00
  34   34   25     Se   34  --   2.49794819E+02  3.36880186E+01 -3.91349650E-01  7.02372458E+00
  35   35   10     Se   34  --   2.12550566E+02  3.54777418E+01 -4.12122476E-02  6.80855570E+00
  36   36   9      Se   34  --   2.25263583E+02  3.33496664E+01  8.96793928E-02  6.79477068E+00
  37   37   17     Se   34  --   2.27089555E+02  3.42735725E+01  2.01961170E-01  6.97690827E+00
  38   38   15     Se   34  --   2.49458890E+02  3.44314432E+01 -7.00769191E-02  7.01368863E+00
  39   39   19     Se   34  --   1.93792024E+02  3.39212497E+01 -3.05770532E-02  7.02802288E+00
  40   40   25     Se   34  --   2.49794819E+02  3.36880186E+01 -3.91349650E-01  7.02372458E+00
  41   41   12     Se   34  --   2.53854710E+02  3.34454531E+01 -2.34311855E-03  7.00706976E+00
  42   42   24     Se   34  --   2.44416892E+02  3.45206072E+01  1.33016152E-01  7.05637001E+00
  43   43   11     Se   34  --   2.24413832E+02  3.35768015E+01  6.70690846E-02  6.96181963E+00
  44   44   20     Se   34  --   2.47243839E+02  3.35728047E+01 -2.32282927E-01  7.05448625E+00
  45   45   13     Se   34  --   1.95841382E+02  3.35367734E+01  4.55420230E-01  7.03031804E+00
  46   46   18     Se   34  --   2.31558909E+02  3.44820956E+01  9.47829987E-06  7.05092567E+00
  47   47   26     Se   34  --   2.39922319E+02  3.57586399E+01  1.61880022E-01  6.99542113E+00
  48   48   23     Se   34  --   2.15293038E+02  3.53944432E+01 -8.25612083E-02  6.94784468E+00
  49   49   22     Se   34  --   2.11125471E+02  3.39952929E+01  7.96030276E-02  6.97111139E+00
  50   50   26     Se   34  --   2.39922319E+02  3.57586399E+01  1.61880022E-01  6.99542113E+00
  51   51   21     Se   34  --   2.60986951E+02  3.44488850E+01 -5.70566500E-02  6.98038971E+00
  52   52   16     Se   34  --   2.41668817E+02  3.37245468E+01  1.58253396E-01  7.05473794E+00
  53   53   27     Pb   82  --   1.86633057E+02  7.48730282E+01 -1.57127170E-01  1.49864257E+01
  54   54   28     Pb   82  --   2.03707558E+02  7.70562220E+01  1.51502266E-01  1.50053197E+01
  55   55   28     Pb   82  --   2.03707558E+02  7.70562220E+01  1.51502266E-01  1.50053197E+01
  56   56   27     Pb   82  --   1.86633057E+02  7.48730282E+01 -1.57127170E-01  1.49864257E+01
------------------------------------------------------------------------------------------------
  Sum                            1.00950626E+04  1.75401697E+03  1.30398747E-11  3.75999999E+02
```

critic2 took 20.8 s, reading the grids included, with 16 threads (AMD EPYC).

The basins hold 376.000 of the cell's 376 valence electrons, and fill 1495.93 of its 1495.93 Å³. An atom's charge is the valence count that the calculation gives it, less the electrons N in its basin. Its radius is that of a sphere of the basin's volume.

| Site | Atoms | Fractional position | Valence | N | Charge (e) | Volume (Å³) | Radius (Å) |
| --- | --- | --- | --- | --- | --- | --- | --- |
| Ti1 | 2 | 0.714 0.793 0.950 | 12 | 10.314 | +1.686 | 10.35 | 1.35 |
| Ti2 | 2 | 0.268 0.709 0.038 | 12 | 10.308 | +1.692 | 10.21 | 1.35 |
| Si1 | 2 | 0.485 0.649 0.442 | 4 | 1.943 | +2.057 | 9.22 | 1.30 |
| Si2 | 2 | 0.580 0.822 0.537 | 4 | 1.950 | +2.050 | 9.23 | 1.30 |
| Si3 | 2 | 0.928 0.579 0.330 | 4 | 1.920 | +2.080 | 9.04 | 1.29 |
| Si4 | 2 | 0.117 0.905 0.647 | 4 | 1.922 | +2.078 | 9.12 | 1.30 |
| Si5 | 2 | 0.148 0.809 0.834 | 4 | 1.949 | +2.051 | 9.07 | 1.29 |
| Si6 | 2 | 0.848 0.691 0.156 | 4 | 1.931 | +2.069 | 8.75 | 1.28 |
| Pb1 | 2 | 0.337 0.493 0.191 | 16 | 14.986 | +1.014 | 27.66 | 1.88 |
| Pb2 | 2 | 0.737 0.014 0.801 | 16 | 15.005 | +0.995 | 30.19 | 1.93 |
| Se1 | 2 | 0.473 0.868 0.032 | 6 | 6.795 | -0.795 | 33.38 | 2.00 |
| Se2 | 2 | 0.520 0.634 0.961 | 6 | 6.809 | -0.809 | 31.50 | 1.96 |
| Se3 | 2 | 0.481 0.688 0.172 | 6 | 6.962 | -0.962 | 33.25 | 1.99 |
| Se4 | 2 | 0.436 0.678 0.574 | 6 | 7.007 | -1.007 | 37.62 | 2.08 |
| Se5 | 2 | 0.984 0.817 0.093 | 6 | 7.030 | -1.030 | 29.02 | 1.91 |
| Se6 | 2 | 0.261 0.528 0.366 | 6 | 7.015 | -1.015 | 33.62 | 2.00 |
| Se7 | 2 | 0.469 0.795 0.404 | 6 | 7.014 | -1.014 | 36.97 | 2.07 |
| Se8 | 2 | 0.815 0.597 0.455 | 6 | 7.055 | -1.055 | 35.81 | 2.04 |
| Se9 | 2 | 0.514 0.814 0.819 | 6 | 6.977 | -0.977 | 33.65 | 2.00 |
| Se10 | 2 | 0.996 0.723 0.284 | 6 | 7.051 | -1.051 | 34.31 | 2.02 |
| Se11 | 2 | 0.008 0.689 0.901 | 6 | 7.028 | -1.028 | 28.72 | 1.90 |
| Se12 | 2 | 0.993 0.774 0.706 | 6 | 7.054 | -1.054 | 36.64 | 2.06 |
| Se13 | 2 | 0.884 0.958 0.284 | 6 | 6.980 | -0.980 | 38.67 | 2.10 |
| Se14 | 2 | 0.973 0.578 0.079 | 6 | 6.971 | -0.971 | 31.29 | 1.95 |
| Se15 | 2 | 0.022 0.927 0.909 | 6 | 6.948 | -0.948 | 31.90 | 1.97 |
| Se16 | 2 | 0.481 0.941 0.616 | 6 | 7.056 | -1.056 | 36.22 | 2.05 |
| Se17 | 2 | 0.944 0.868 0.523 | 6 | 7.024 | -1.024 | 37.02 | 2.07 |
| Se18 | 2 | 0.770 0.459 0.247 | 6 | 6.995 | -0.995 | 35.55 | 2.04 |

For an error bar the charges were found again in r²SCAN with lighter settings: 500 eV, a 2×1×1 mesh, a grid of 80×180×216 points and no rVV10.

```
* Integrated atomic properties
# Integrable properties 1 to 4
# Id   cp   ncp   Name  Z   mult     Volume            Pop             Lap          electrons
  1    1    1      Si   14  --   6.22046746E+01  1.17926111E+01  5.99434920E-01  1.94867824E+00
  2    2    2      Si   14  --   6.23065887E+01  1.20958955E+01  8.18741465E-02  1.95481053E+00
  3    3    3      Si   14  --   6.10891878E+01  1.18894299E+01  2.25324192E-01  1.92722486E+00
  4    4    4      Si   14  --   6.16010878E+01  1.17443772E+01 -1.23452768E-01  1.92758370E+00
  5    5    5      Si   14  --   6.17301789E+01  1.22189990E+01  1.65521850E-02  1.96018959E+00
  6    6    6      Si   14  --   5.95181078E+01  1.16251074E+01  1.68615285E-02  1.94190461E+00
  7    7    2      Si   14  --   6.23065887E+01  1.20958955E+01  8.18741464E-02  1.95481053E+00
  8    8    1      Si   14  --   6.22046746E+01  1.17926111E+01  5.99434920E-01  1.94867824E+00
  9    9    4      Si   14  --   6.16010878E+01  1.17443772E+01 -1.23452768E-01  1.92758370E+00
  10   10   3      Si   14  --   6.10891878E+01  1.18894299E+01  2.25324192E-01  1.92722486E+00
  11   11   6      Si   14  --   5.95181078E+01  1.16251074E+01  1.68615286E-02  1.94190461E+00
  12   12   5      Si   14  --   6.17301789E+01  1.22189990E+01  1.65521850E-02  1.96018959E+00
  13   13   7      Ti   22  --   6.99502098E+01  2.10359508E+01 -3.31905725E-01  1.03121373E+01
  14   14   8      Ti   22  --   6.89539064E+01  1.90787839E+01  2.49184090E-01  1.03030954E+01
  15   15   8      Ti   22  --   6.89539064E+01  1.90787839E+01  2.49184090E-01  1.03030954E+01
  16   16   7      Ti   22  --   6.99502098E+01  2.10359508E+01 -3.31905725E-01  1.03121373E+01
  17   17   9      Se   34  --   2.25334877E+02  3.70536590E+01 -3.01492543E-02  6.79796226E+00
  18   18   10     Se   34  --   2.12549264E+02  3.32444871E+01 -2.16673081E-01  6.81082694E+00
  19   19   11     Se   34  --   2.24774575E+02  3.37292040E+01 -5.29782092E-02  6.96367942E+00
  20   20   12     Se   34  --   2.53642371E+02  6.35517279E+01  3.21250819E+00  7.00359372E+00
  21   21   13     Se   34  --   1.95484801E+02  3.79036210E+01  1.46776361E+00  7.02844098E+00
  22   22   14     Se   34  --   2.27089527E+02  4.41849919E+01 -2.41701053E+00  7.01440827E+00
  23   23   15     Se   34  --   2.49401876E+02  3.36091604E+01  3.32582234E-01  7.01145198E+00
  24   24   16     Se   34  --   2.41918570E+02  3.35971908E+01 -1.71600934E+00  7.05461207E+00
  25   25   17     Se   34  --   2.27380172E+02  3.38388963E+01  1.01023878E+00  6.97704709E+00
  26   26   18     Se   34  --   2.31296000E+02  3.36030034E+01 -1.17099383E-01  7.04687514E+00
  27   27   19     Se   34  --   1.93497665E+02  3.38314514E+01  3.02619728E-01  7.02596158E+00
  28   28   20     Se   34  --   2.47049136E+02  3.34145467E+01  2.35716752E-02  7.05048900E+00
  29   29   21     Se   34  --   2.60687587E+02  3.34048972E+01 -3.07272127E-01  6.97868108E+00
  30   30   22     Se   34  --   2.10717665E+02  4.46388353E+01  4.52256711E-01  6.96723693E+00
  31   31   23     Se   34  --   2.14788535E+02  3.34442199E+01 -7.14533276E-01  6.94418858E+00
  32   32   24     Se   34  --   2.44461226E+02  3.34755292E+01 -1.07923713E+00  7.05455654E+00
  33   33   14     Se   34  --   2.27089527E+02  4.41849919E+01 -2.41701053E+00  7.01440827E+00
  34   34   25     Se   34  --   2.50107763E+02  3.36815446E+01 -4.02531527E-02  7.02238986E+00
  35   35   10     Se   34  --   2.12549264E+02  3.32444871E+01 -2.16673082E-01  6.81082694E+00
  36   36   9      Se   34  --   2.25334877E+02  3.70536590E+01 -3.01492545E-02  6.79796226E+00
  37   37   17     Se   34  --   2.27380172E+02  3.38388963E+01  1.01023878E+00  6.97704709E+00
  38   38   15     Se   34  --   2.49401876E+02  3.36091604E+01  3.32582235E-01  7.01145198E+00
  39   39   19     Se   34  --   1.93497665E+02  3.38314514E+01  3.02619728E-01  7.02596158E+00
  40   40   25     Se   34  --   2.50107763E+02  3.36815446E+01 -4.02531529E-02  7.02238986E+00
  41   41   12     Se   34  --   2.53642371E+02  6.35517279E+01  3.21250819E+00  7.00359372E+00
  42   42   24     Se   34  --   2.44461226E+02  3.34755292E+01 -1.07923713E+00  7.05455654E+00
  43   43   11     Se   34  --   2.24774575E+02  3.37292040E+01 -5.29782095E-02  6.96367942E+00
  44   44   20     Se   34  --   2.47049136E+02  3.34145467E+01  2.35716750E-02  7.05048900E+00
  45   45   13     Se   34  --   1.95484801E+02  3.79036210E+01  1.46776361E+00  7.02844098E+00
  46   46   18     Se   34  --   2.31296000E+02  3.36030034E+01 -1.17099383E-01  7.04687514E+00
  47   47   26     Se   34  --   2.39956694E+02  3.33549772E+01 -1.22892118E+00  6.99772954E+00
  48   48   23     Se   34  --   2.14788535E+02  3.34442199E+01 -7.14533276E-01  6.94418858E+00
  49   49   22     Se   34  --   2.10717665E+02  4.46388353E+01  4.52256710E-01  6.96723693E+00
  50   50   26     Se   34  --   2.39956694E+02  3.33549772E+01 -1.22892117E+00  6.99772954E+00
  51   51   21     Se   34  --   2.60687587E+02  3.34048972E+01 -3.07272127E-01  6.97868108E+00
  52   52   16     Se   34  --   2.41918570E+02  3.35971908E+01 -1.71600934E+00  7.05461207E+00
  53   53   27     Pb   82  --   1.86411025E+02  8.13275166E+01  1.90938658E-01  1.49756053E+01
  54   54   28     Pb   82  --   2.03628027E+02  7.63962067E+01  1.93784515E-01  1.49986422E+01
  55   55   28     Pb   82  --   2.03628027E+02  7.63962067E+01  1.93784515E-01  1.49986422E+01
  56   56   27     Pb   82  --   1.86411025E+02  8.13275166E+01  1.90938658E-01  1.49756053E+01
------------------------------------------------------------------------------------------------
  Sum                            1.00950626E+04  1.86553364E+03 -4.27881064E-11  3.76000006E+02
```

critic2 took 9.5 s, reading the grids included, with 16 threads (AMD EPYC).

Then they were found with those settings in the hybrid HSE06.

```
       N       E                     dE             d eps       ncg     rms          rms(c)
DAV:   1    -0.333763120465E+03   -0.33376E+03   -0.17256E+01  1568   0.280E+01    0.439E+00
DAV:   2    -0.333470339273E+03    0.29278E+00   -0.82896E-01  1640   0.671E+00    0.307E+00
DAV:   3    -0.333401048944E+03    0.69290E-01   -0.40248E-01  1624   0.381E+00    0.233E+00
DAV:   4    -0.333352407661E+03    0.48641E-01   -0.97700E-02  1608   0.202E+00    0.166E+00
DAV:   5    -0.333338137403E+03    0.14270E-01   -0.44963E-02  1520   0.118E+00    0.119E+00
DAV:   6    -0.333335089801E+03    0.30476E-02   -0.14360E-02  1328   0.691E-01    0.882E-01
DAV:   7    -0.333332416719E+03    0.26731E-02   -0.38492E-03   872   0.502E-01    0.648E-01
DAV:   8    -0.333331821974E+03    0.59474E-03   -0.24745E-03   728   0.267E-01    0.482E-01
DAV:   9    -0.333331350172E+03    0.47180E-03   -0.92889E-04   568   0.334E-01    0.355E-01
DAV:  10    -0.333331190156E+03    0.16002E-03   -0.80401E-04   640   0.180E-01    0.262E-01
DAV:  11    -0.333331133281E+03    0.56874E-04   -0.51264E-04   568   0.228E-01    0.194E-01
DAV:  12    -0.333331119405E+03    0.13877E-04   -0.39697E-04   560   0.155E-01    0.144E-01
DAV:  13    -0.333331127801E+03   -0.83963E-05   -0.31895E-04   536   0.193E-01    0.106E-01
DAV:  14    -0.333331144468E+03   -0.16667E-04   -0.26285E-04   520   0.128E-01
   1 F= -.33333114E+03 E0= -.33333114E+03  d E =-.494737E-50
```

```
* Integrated atomic properties
# Integrable properties 1 to 4
# Id   cp   ncp   Name  Z   mult     Volume            Pop             Lap          electrons
  1    1    1      Si   14  --   6.21394093E+01  1.18045319E+01  7.10257756E-01  1.96069421E+00
  2    2    2      Si   14  --   6.22549629E+01  1.21075247E+01  8.61045419E-02  1.96651970E+00
  3    3    3      Si   14  --   6.10945484E+01  1.19020277E+01  2.19961032E-01  1.93984664E+00
  4    4    4      Si   14  --   6.15749271E+01  1.17564128E+01 -1.07905863E-01  1.93975521E+00
  5    5    5      Si   14  --   6.16703127E+01  1.22294969E+01  9.35075294E-02  1.97098168E+00
  6    6    6      Si   14  --   5.95233059E+01  1.16366695E+01  5.80123793E-02  1.95351149E+00
  7    7    2      Si   14  --   6.22549639E+01  1.21075249E+01  8.61040208E-02  1.96651982E+00
  8    8    1      Si   14  --   6.21394163E+01  1.18045323E+01  7.10258669E-01  1.96069445E+00
  9    9    4      Si   14  --   6.15749332E+01  1.17564131E+01 -1.07905765E-01  1.93975538E+00
  10   10   3      Si   14  --   6.10945563E+01  1.19020282E+01  2.19959724E-01  1.93984695E+00
  11   11   6      Si   14  --   5.95233071E+01  1.16366697E+01  5.80135693E-02  1.95351163E+00
  12   12   5      Si   14  --   6.16703195E+01  1.22294973E+01  9.35080316E-02  1.97098182E+00
  13   13   7      Ti   22  --   6.98384149E+01  2.09849823E+01 -3.17304788E-01  1.02634022E+01
  14   14   8      Ti   22  --   6.88459469E+01  1.90291752E+01  2.35661868E-01  1.02541955E+01
  15   15   8      Ti   22  --   6.88459420E+01  1.90291747E+01  2.35664872E-01  1.02541949E+01
  16   16   7      Ti   22  --   6.98384262E+01  2.09849823E+01 -3.17305826E-01  1.02634028E+01
  17   17   9      Se   34  --   2.25768237E+02  3.70775124E+01 -4.28632959E-02  6.82150394E+00
  18   18   10     Se   34  --   2.13044834E+02  3.32698056E+01 -2.59572030E-01  6.83549328E+00
  19   19   11     Se   34  --   2.25326762E+02  3.37415311E+01 -1.89726575E-01  6.97579809E+00
  20   20   12     Se   34  --   2.53541044E+02  6.35430976E+01  3.17756665E+00  6.99482019E+00
  21   21   13     Se   34  --   1.95509799E+02  3.79121433E+01  1.44948842E+00  7.03672154E+00
  22   22   14     Se   34  --   2.27704231E+02  4.41908599E+01 -2.43439935E+00  7.01983233E+00
  23   23   15     Se   34  --   2.49372217E+02  3.36023126E+01  3.83338423E-01  7.00449801E+00
  24   24   16     Se   34  --   2.41909374E+02  3.35910759E+01 -1.80560413E+00  7.04816051E+00
  25   25   17     Se   34  --   2.27854639E+02  3.38504627E+01  7.16817671E-01  6.98775569E+00
  26   26   18     Se   34  --   2.31377341E+02  3.36001438E+01 -1.35065619E-01  7.04397615E+00
  27   27   19     Se   34  --   1.93509152E+02  3.38400848E+01  1.93572705E-01  7.03412055E+00
  28   28   20     Se   34  --   2.47219382E+02  3.34110025E+01  3.68591900E-02  7.04670227E+00
  29   29   21     Se   34  --   2.61633781E+02  3.34144677E+01 -3.53422574E-01  6.98795951E+00
  30   30   22     Se   34  --   2.11031095E+02  4.46503301E+01  6.18150494E-01  6.97830764E+00
  31   31   23     Se   34  --   2.15176594E+02  3.34569562E+01 -6.93480487E-01  6.95668664E+00
  32   32   24     Se   34  --   2.44907931E+02  3.34766763E+01 -1.07720382E+00  7.05555251E+00
  33   33   14     Se   34  --   2.27704217E+02  4.41908605E+01 -2.43440425E+00  7.01983178E+00
  34   34   25     Se   34  --   2.50106934E+02  3.36751863E+01 -4.68160986E-02  7.01592768E+00
  35   35   10     Se   34  --   2.13044833E+02  3.32698063E+01 -2.59573218E-01  6.83549314E+00
  36   36   9      Se   34  --   2.25768198E+02  3.70775123E+01 -4.28693759E-02  6.82150313E+00
  37   37   17     Se   34  --   2.27854620E+02  3.38504646E+01  7.16818619E-01  6.98775507E+00
  38   38   15     Se   34  --   2.49372184E+02  3.36023129E+01  3.83341903E-01  7.00449736E+00
  39   39   19     Se   34  --   1.93509131E+02  3.38400854E+01  1.93552275E-01  7.03412000E+00
  40   40   25     Se   34  --   2.50106904E+02  3.36751865E+01 -4.68136330E-02  7.01592711E+00
  41   41   12     Se   34  --   2.53541013E+02  6.35430984E+01  3.17756881E+00  6.99481956E+00
  42   42   24     Se   34  --   2.44907908E+02  3.34766765E+01 -1.07720562E+00  7.05555205E+00
  43   43   11     Se   34  --   2.25326756E+02  3.37415312E+01 -1.89726074E-01  6.97579789E+00
  44   44   20     Se   34  --   2.47219362E+02  3.34110038E+01  3.68586830E-02  7.04670184E+00
  45   45   13     Se   34  --   1.95509789E+02  3.79121435E+01  1.44948744E+00  7.03672146E+00
  46   46   18     Se   34  --   2.31377323E+02  3.36001440E+01 -1.35067169E-01  7.04397565E+00
  47   47   26     Se   34  --   2.40725028E+02  3.33627052E+01 -1.07727696E+00  7.00505104E+00
  48   48   23     Se   34  --   2.15176573E+02  3.34569567E+01 -6.93481477E-01  6.95668624E+00
  49   49   22     Se   34  --   2.11031087E+02  4.46503300E+01  6.18138112E-01  6.97830763E+00
  50   50   26     Se   34  --   2.40725019E+02  3.33627047E+01 -1.07728621E+00  7.00505083E+00
  51   51   21     Se   34  --   2.61633812E+02  3.34144680E+01 -3.53423541E-01  6.98796000E+00
  52   52   16     Se   34  --   2.41909354E+02  3.35910763E+01 -1.80560105E+00  7.04816009E+00
  53   53   27     Pb   82  --   1.83809029E+02  8.12904058E+01  3.88520296E-01  1.49395741E+01
  54   54   28     Pb   82  --   2.01062209E+02  7.63592540E+01  1.72846633E-01  1.49626575E+01
  55   55   28     Pb   82  --   2.01062189E+02  7.63592543E+01  1.72842844E-01  1.49626571E+01
  56   56   27     Pb   82  --   1.83809022E+02  8.12904075E+01  3.88521628E-01  1.49395742E+01
------------------------------------------------------------------------------------------------
  Sum                            1.00950626E+04  1.86553368E+03 -2.10378381E-11  3.76000006E+02
```

The error bar is the root of the sum of the squares of the two changes in each element's mean. It covers the settings and the choice between these two functionals, and not the choice of how to divide space.

| Element | First run (e) | Lighter settings (e) | HSE06 (e) | ± |
| --- | --- | --- | --- | --- |
| Ti | +1.689 | +1.692 | +1.741 | 0.049 |
| Si | +2.064 | +2.057 | +2.045 | 0.014 |
| Pb | +1.004 | +1.013 | +1.049 | 0.037 |
| Se | -0.987 | -0.986 | -0.992 | 0.006 |

Hirshfeld's rule divides space otherwise. It shares the density at each point among the atoms in proportion to their free, neutral densities, and usually gives smaller charges. Here it was applied to the smooth valence density of the first run.

```
* Integrated atomic properties
# Integrable properties 1 to 4
# Id   cp   ncp   Name  Z   mult     Volume            Pop             Lap          electrons
  1    1    1      Si   14  --   1.41462324E+02  1.35359825E+01  1.77109131E+00  3.80099636E+00
  2    2    2      Si   14  --   1.45120981E+02  1.35923337E+01  1.77769380E+00  3.80222583E+00
  3    3    3      Si   14  --   1.40687653E+02  1.35998402E+01  1.80962821E+00  3.82243838E+00
  4    4    4      Si   14  --   1.45295557E+02  1.34984367E+01  1.81470350E+00  3.81804504E+00
  5    5    5      Si   14  --   1.34381891E+02  1.35823245E+01  1.77392120E+00  3.79362186E+00
  6    6    6      Si   14  --   1.30759635E+02  1.39563784E+01  1.78867734E+00  3.80152744E+00
  7    7    2      Si   14  --   1.45120981E+02  1.35923337E+01  1.77769380E+00  3.80222583E+00
  8    8    1      Si   14  --   1.41462324E+02  1.35359825E+01  1.77109131E+00  3.80099636E+00
  9    9    4      Si   14  --   1.45295557E+02  1.34984367E+01  1.81470350E+00  3.81804504E+00
  10   10   3      Si   14  --   1.40687653E+02  1.35998402E+01  1.80962821E+00  3.82243838E+00
  11   11   6      Si   14  --   1.30759635E+02  1.39563784E+01  1.78867734E+00  3.80152744E+00
  12   12   5      Si   14  --   1.34381891E+02  1.35823245E+01  1.77392120E+00  3.79362186E+00
  13   13   7      Ti   22  --   1.47307090E+02  2.09270530E+01  1.91705122E+00  1.17397323E+01
  14   14   8      Ti   22  --   1.45121245E+02  2.17361270E+01  1.91379461E+00  1.17413528E+01
  15   15   8      Ti   22  --   1.45121245E+02  2.17361270E+01  1.91379461E+00  1.17413528E+01
  16   16   7      Ti   22  --   1.47307090E+02  2.09270530E+01  1.91705122E+00  1.17397323E+01
  17   17   9      Se   34  --   1.86098852E+02  3.27053299E+01 -7.85386626E-01  6.18482962E+00
  18   18   10     Se   34  --   1.74838114E+02  3.48160522E+01 -8.21933240E-01  6.18166826E+00
  19   19   11     Se   34  --   1.80680663E+02  3.27336083E+01 -9.42668967E-01  6.14333373E+00
  20   20   12     Se   34  --   2.15477049E+02  3.25082843E+01 -8.46314737E-01  6.08731822E+00
  21   21   13     Se   34  --   1.57397955E+02  3.26012098E+01 -1.07209879E+00  6.12390019E+00
  22   22   14     Se   34  --   1.86068637E+02  3.25550894E+01 -9.68808667E-01  6.08261453E+00
  23   23   15     Se   34  --   2.10817678E+02  3.34855704E+01 -8.58403325E-01  6.08540561E+00
  24   24   16     Se   34  --   1.99612313E+02  3.27591853E+01 -9.15242516E-01  6.10815818E+00
  25   25   17     Se   34  --   1.82283881E+02  3.34284725E+01 -9.59648931E-01  6.15715644E+00
  26   26   18     Se   34  --   1.91659730E+02  3.35173302E+01 -9.34843552E-01  6.10467467E+00
  27   27   19     Se   34  --   1.56133139E+02  3.29901384E+01 -1.05778957E+00  6.12756228E+00
  28   28   20     Se   34  --   2.03849933E+02  3.26044514E+01 -9.44047122E-01  6.10456545E+00
  29   29   21     Se   34  --   2.11563400E+02  3.36725793E+01 -7.76957081E-01  6.21936947E+00
  30   30   22     Se   34  --   1.73107117E+02  3.31565112E+01 -9.27305194E-01  6.15574689E+00
  31   31   23     Se   34  --   1.76423046E+02  3.45628570E+01 -9.28493459E-01  6.13872875E+00
  32   32   24     Se   34  --   1.96198411E+02  3.35505548E+01 -9.95174905E-01  6.10501674E+00
  33   33   14     Se   34  --   1.86068637E+02  3.25550894E+01 -9.68808667E-01  6.08261453E+00
  34   34   25     Se   34  --   2.09665009E+02  3.27493052E+01 -8.96103894E-01  6.10339632E+00
  35   35   10     Se   34  --   1.74838114E+02  3.48160522E+01 -8.21933240E-01  6.18166826E+00
  36   36   9      Se   34  --   1.86098852E+02  3.27053299E+01 -7.85386626E-01  6.18482962E+00
  37   37   17     Se   34  --   1.82283881E+02  3.34284725E+01 -9.59648931E-01  6.15715644E+00
  38   38   15     Se   34  --   2.10817678E+02  3.34855704E+01 -8.58403325E-01  6.08540561E+00
  39   39   19     Se   34  --   1.56133139E+02  3.29901384E+01 -1.05778957E+00  6.12756228E+00
  40   40   25     Se   34  --   2.09665009E+02  3.27493052E+01 -8.96103894E-01  6.10339632E+00
  41   41   12     Se   34  --   2.15477049E+02  3.25082843E+01 -8.46314737E-01  6.08731822E+00
  42   42   24     Se   34  --   1.96198411E+02  3.35505548E+01 -9.95174905E-01  6.10501674E+00
  43   43   11     Se   34  --   1.80680663E+02  3.27336083E+01 -9.42668967E-01  6.14333373E+00
  44   44   20     Se   34  --   2.03849933E+02  3.26044514E+01 -9.44047122E-01  6.10456545E+00
  45   45   13     Se   34  --   1.57397955E+02  3.26012098E+01 -1.07209879E+00  6.12390019E+00
  46   46   18     Se   34  --   1.91659730E+02  3.35173302E+01 -9.34843552E-01  6.10467467E+00
  47   47   26     Se   34  --   1.95754618E+02  3.49617633E+01 -8.28630101E-01  6.21422992E+00
  48   48   23     Se   34  --   1.76423046E+02  3.45628570E+01 -9.28493459E-01  6.13872875E+00
  49   49   22     Se   34  --   1.73107117E+02  3.31565112E+01 -9.27305194E-01  6.15574689E+00
  50   50   26     Se   34  --   1.95754618E+02  3.49617633E+01 -8.28630101E-01  6.21422992E+00
  51   51   21     Se   34  --   2.11563400E+02  3.36725793E+01 -7.76957081E-01  6.21936947E+00
  52   52   16     Se   34  --   1.99612313E+02  3.27591853E+01 -9.15242516E-01  6.10815818E+00
  53   53   27     Pb   82  --   2.44502157E+02  7.55260677E+01  9.55863273E-01  1.56231468E+01
  54   54   28     Pb   82  --   2.65263222E+02  7.76956461E+01  9.37426220E-01  1.56292374E+01
  55   55   28     Pb   82  --   2.65263222E+02  7.76956461E+01  9.37426220E-01  1.56292374E+01
  56   56   27     Pb   82  --   2.44502157E+02  7.55260677E+01  9.55863273E-01  1.56231468E+01
------------------------------------------------------------------------------------------------
  Sum                            1.00950626E+04  1.75401697E+03 -6.43533005E-11  3.75999999E+02
```

critic2 took 30.4 s, reading the grids included, with 16 threads (AMD EPYC).

| Element | Valence | Mean N | Hirshfeld charge (e) | Bader charge (e) |
| --- | --- | --- | --- | --- |
| Ti | 12 | 11.741 | +0.259 | +1.689 |
| Si | 4 | 3.806 | +0.194 | +2.064 |
| Pb | 16 | 15.626 | +0.374 | +1.004 |
| Se | 6 | 6.135 | -0.135 | -0.987 |

The nominal charges are oxidation states that were assumed with the composition, and not calculated, so they need not be this structure's. Against them the mean Bader charges are Ti +1.69 for +4 (42%), Si +2.06 for +4 (52%), Pb +1.00 for +2 (50%) and Se -0.99 for -2 (49%).

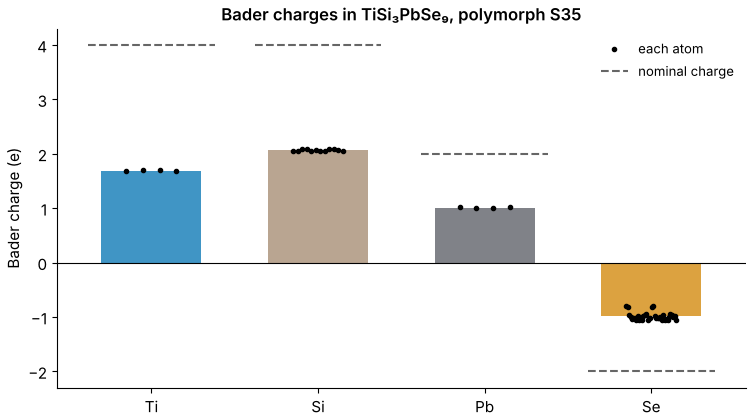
The Bader charge of each atom (dots) and each element's mean (bars), with the assumed nominal charges (dashed).

Neighbours are pairs with no third atom in the sphere that they span, and within 1.2 times either atom's nearest distance, with each distance scaled by the two covalent radii. A contact with under a fifth of the density of the densest one between the same elements is left out, as is one whose line dips twice. Along each pair's straight line the density of all electrons was interpolated, and its least value found. That lies close to the bond critical point of an unbent bond. It is low where closed shells touch, and higher where electrons are shared. Its place divides the distance into two radii.

| Pair | Distance (Å) | In the cell | Least density (e/Å³) | First radius (Å) | Second radius (Å) |
| --- | --- | --- | --- | --- | --- |
| Si3–Se18 | 2.207 | 2 | 0.697 | 0.82 | 1.39 |
| Si4–Se13 | 2.219 | 2 | 0.688 | 0.80 | 1.42 |
| Si6–Se14 | 2.266 | 2 | 0.645 | 0.84 | 1.43 |
| Si5–Se11 | 2.273 | 2 | 0.640 | 0.82 | 1.45 |
| Si2–Se16 | 2.274 | 2 | 0.637 | 0.82 | 1.46 |
| Si3–Se8 | 2.274 | 2 | 0.640 | 0.82 | 1.46 |
| Si1–Se7 | 2.276 | 2 | 0.637 | 0.84 | 1.43 |
| Si5–Se9 | 2.280 | 2 | 0.632 | 0.84 | 1.44 |
| Si1–Se8 | 2.281 | 2 | 0.631 | 0.82 | 1.46 |
| Si6–Se5 | 2.281 | 2 | 0.627 | 0.82 | 1.46 |
| Si4–Se17 | 2.283 | 2 | 0.635 | 0.82 | 1.46 |
| Si2–Se17 | 2.285 | 2 | 0.626 | 0.82 | 1.46 |
| Si6–Se10 | 2.286 | 2 | 0.629 | 0.82 | 1.46 |
| Si6–Se3 | 2.288 | 2 | 0.626 | 0.82 | 1.46 |
| Si3–Se10 | 2.289 | 2 | 0.619 | 0.82 | 1.46 |
| Si4–Se12 | 2.290 | 2 | 0.613 | 0.82 | 1.47 |
| Si5–Se12 | 2.292 | 2 | 0.627 | 0.85 | 1.44 |
| Si1–Se4 | 2.295 | 2 | 0.623 | 0.85 | 1.45 |
| Si2–Se4 | 2.297 | 2 | 0.621 | 0.85 | 1.45 |
| Si5–Se15 | 2.300 | 2 | 0.613 | 0.85 | 1.45 |
| Si1–Se6 | 2.305 | 2 | 0.606 | 0.85 | 1.45 |
| Si2–Se7 | 2.309 | 2 | 0.609 | 0.85 | 1.45 |
| Si4–Se16 | 2.336 | 2 | 0.570 | 0.84 | 1.50 |
| Si3–Se6 | 2.344 | 2 | 0.565 | 0.84 | 1.50 |
| Ti1–Se1 | 2.402 | 2 | 0.550 | 1.10 | 1.30 |
| Ti2–Se2 | 2.418 | 2 | 0.525 | 1.11 | 1.31 |
| Ti1–Se2 | 2.471 | 2 | 0.470 | 1.14 | 1.33 |
| Ti2–Se1 | 2.477 | 2 | 0.464 | 1.14 | 1.34 |
| Ti1–Se9 | 2.548 | 2 | 0.422 | 1.15 | 1.40 |
| Ti2–Se14 | 2.601 | 2 | 0.389 | 1.17 | 1.43 |
| Ti2–Se3 | 2.608 | 2 | 0.373 | 1.17 | 1.43 |
| Ti1–Se11 | 2.665 | 2 | 0.339 | 1.20 | 1.47 |
| Ti1–Se15 | 2.672 | 2 | 0.337 | 1.18 | 1.50 |
| Ti2–Se5 | 2.676 | 2 | 0.330 | 1.18 | 1.50 |
| Ti2–Se11 | 2.711 | 2 | 0.288 | 1.19 | 1.52 |
| Ti1–Se5 | 2.816 | 2 | 0.231 | 1.24 | 1.58 |
| Pb2–Se13 | 2.825 | 2 | 0.332 | 1.38 | 1.44 |
| Pb1–Se3 | 2.888 | 2 | 0.294 | 1.42 | 1.47 |
| Pb1–Se18 | 2.905 | 2 | 0.281 | 1.42 | 1.48 |
| Pb2–Se15 | 2.950 | 2 | 0.264 | 1.42 | 1.53 |
| Pb1–Se6 | 3.055 | 2 | 0.211 | 1.47 | 1.59 |
| Pb2–Se9 | 3.062 | 2 | 0.208 | 1.47 | 1.59 |
| Pb2–Se5 | 3.131 | 2 | 0.179 | 1.50 | 1.63 |
| Pb1–Se2 | 3.290 | 2 | 0.131 | 1.61 | 1.68 |
| Pb1–Se14 | 3.295 | 2 | 0.140 | 1.61 | 1.68 |
| Pb1–Se11 | 3.338 | 2 | 0.123 | 1.64 | 1.70 |

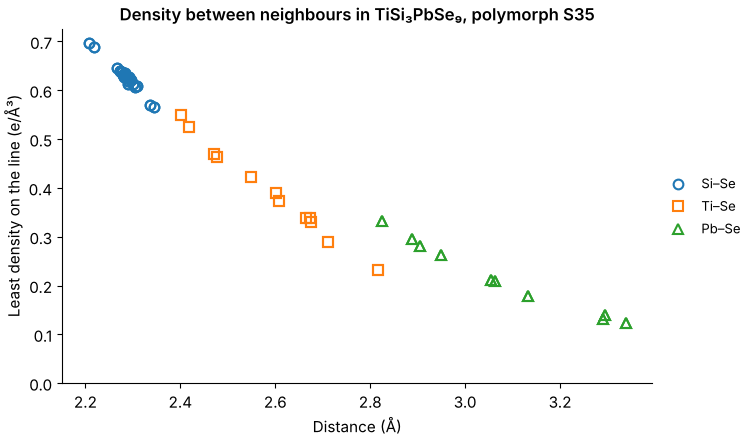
The least electron density on the straight line between each pair of neighbours, against their distance.

This is the density in e/Å³ along the densest contact of each pair of elements, against the share of the way from the first atom to the second.

| Share | Si–Se, 2.21 Å | Ti–Se, 2.40 Å | Pb–Se, 2.83 Å |
| --- | --- | --- | --- |
| 0.15 | 13.5 | 10.5 | 22.2 |
| 0.20 | 3.8 | 6.87 | 9.3 |
| 0.25 | 1.33 | 3.66 | 3.71 |
| 0.30 | 0.787 | 1.83 | 1.57 |
| 0.35 | 0.7 | 0.986 | 0.773 |
| 0.40 | 0.705 | 0.649 | 0.465 |
| 0.45 | 0.732 | 0.553 | 0.352 |
| 0.50 | 0.781 | 0.571 | 0.334 |
| 0.55 | 0.859 | 0.658 | 0.378 |
| 0.60 | 0.977 | 0.803 | 0.477 |
| 0.65 | 1.18 | 1.01 | 0.644 |
| 0.70 | 1.67 | 1.38 | 0.901 |
| 0.75 | 3.41 | 2.41 | 1.38 |
| 0.80 | 10.4 | 6.82 | 3.09 |
| 0.85 | 36.2 | 26.2 | 12.7 |

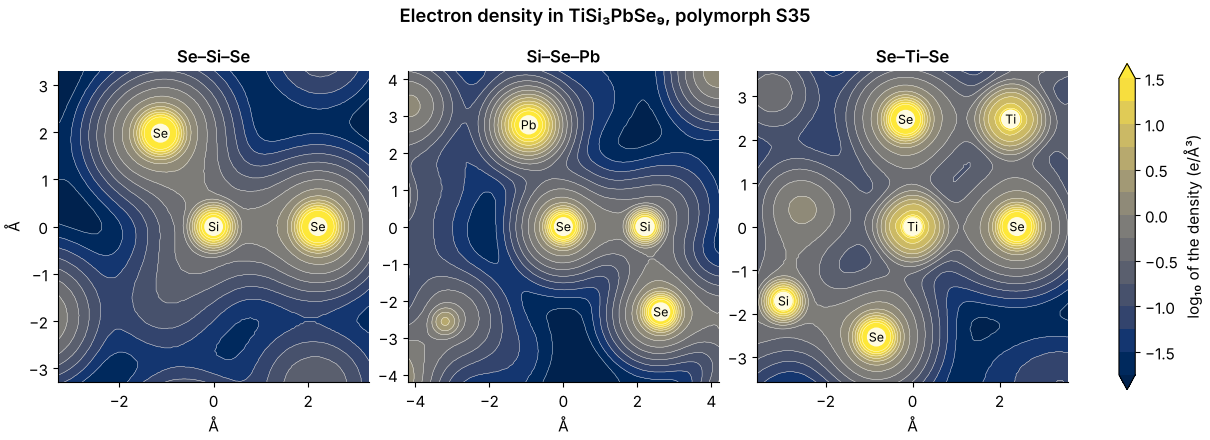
The density of all electrons in planes through Se–Si–Se, Si–Se–Pb and Se–Ti–Se, with contours a quarter of a decade apart. Atoms within 0.35 Å of a plane are labelled.

The electron localisation function, ELF, is near 1 where electrons pair, 0.5 in a uniform gas, and near 0 between closed shells. It was found from the smooth valence orbitals on a grid of 40×90×108 points, so it is only qualitative near a nucleus, and means nothing inside the cores. These are its values along the same lines.

| Share | Si–Se | Ti–Se | Pb–Se |
| --- | --- | --- | --- |
| 0.25 | 0.73 | 0.79 | 0.20 |
| 0.30 | 0.83 | 0.63 | 0.34 |
| 0.35 | 0.87 | 0.40 | 0.39 |
| 0.40 | 0.88 | 0.30 | 0.32 |
| 0.45 | 0.88 | 0.39 | 0.30 |
| 0.50 | 0.86 | 0.59 | 0.43 |
| 0.55 | 0.85 | 0.76 | 0.64 |
| 0.60 | 0.82 | 0.83 | 0.79 |
| 0.65 | 0.78 | 0.85 | 0.85 |
| 0.70 | 0.73 | 0.83 | 0.87 |
| 0.75 | 0.64 | 0.78 | 0.85 |

| Pair | Mean ELF where the density is least |
| --- | --- |
| Si–Se | 0.89 |
| Ti–Se | 0.35 |
| Pb–Se | 0.26 |

Only the outer shell of Si counts in this ELF, which raises it beside that element even where a bond is ionic. A high value there doesn't show covalent bonding.

Its maxima above 0.6 that lie over 0.45 Å from every nucleus mark bonding pairs, lone pairs, or the closed outer shell of an anion or a cation. One this close to a heavy atom can lie inside its core. In a void with almost no density the function is unreliable. Those over 0.5 Å beyond the nearest atom's covalent radius aren't listed. This is the highest beside each site.

| Nearest site | ELF | Fractional position | Distance (Å) | Next nearest | Its distance (Å) |
| --- | --- | --- | --- | --- | --- |
| Se4 | 0.94 | 0.525 0.656 0.602 | 0.82 | Si1 | 2.71 |
| Se7 | 0.94 | 0.425 0.189 0.630 | 0.91 | Si1 | 2.74 |
| Se6 | 0.94 | 0.250 0.478 0.389 | 0.85 | Si1 | 2.73 |
| Se8 | 0.94 | 0.100 0.356 0.519 | 0.87 | Si1 | 2.62 |
| Se12 | 0.94 | 0.950 0.278 0.315 | 0.93 | Si5 | 2.71 |
| Se17 | 0.94 | 0.000 0.178 0.500 | 0.86 | Si4 | 2.68 |
| Se16 | 0.94 | 0.475 0.989 0.583 | 0.93 | Si2 | 2.67 |
| Se10 | 0.94 | 0.900 0.756 0.306 | 0.89 | Si6 | 2.61 |
| Se3 | 0.93 | 0.525 0.278 0.787 | 0.83 | Si6 | 2.64 |
| Se11 | 0.93 | 0.975 0.633 0.880 | 0.84 | Pb1 | 2.61 |
| Se15 | 0.93 | 0.125 0.967 0.935 | 0.86 | Si5 | 2.76 |
| Se9 | 0.93 | 0.475 0.222 0.222 | 0.85 | Si5 | 2.66 |
| Se13 | 0.92 | 0.875 0.911 0.315 | 0.90 | Si4 | 2.68 |
| Se18 | 0.92 | 0.750 0.411 0.278 | 0.90 | Si3 | 2.57 |
| Se14 | 0.92 | 0.125 0.456 0.954 | 0.86 | Si6 | 2.74 |
| Se5 | 0.92 | 0.975 0.133 0.880 | 0.83 | Pb2 | 2.35 |
| Se1 | 0.91 | 0.550 0.078 0.944 | 0.89 | Pb2 | 2.90 |
| Se2 | 0.90 | 0.450 0.422 0.056 | 0.89 | Pb1 | 2.62 |
| Si3 | 0.90 | 0.125 0.411 0.620 | 0.93 | Se8 | 1.35 |
| Si2 | 0.90 | 0.525 0.867 0.565 | 0.89 | Se16 | 1.40 |
| Si5 | 0.90 | 0.075 0.800 0.778 | 1.02 | Se12 | 1.28 |
| Si6 | 0.90 | 0.300 0.311 0.843 | 0.91 | Se3 | 1.38 |
| Si4 | 0.90 | 0.025 0.889 0.593 | 1.04 | Se17 | 1.25 |
| Si1 | 0.90 | 0.625 0.633 0.444 | 0.93 | Se8 | 1.36 |
| Ti1 | 0.85 | 0.750 0.778 0.926 | 0.53 | Se11 | 2.24 |
| Ti2 | 0.85 | 0.775 0.267 0.944 | 0.55 | Se5 | 2.14 |

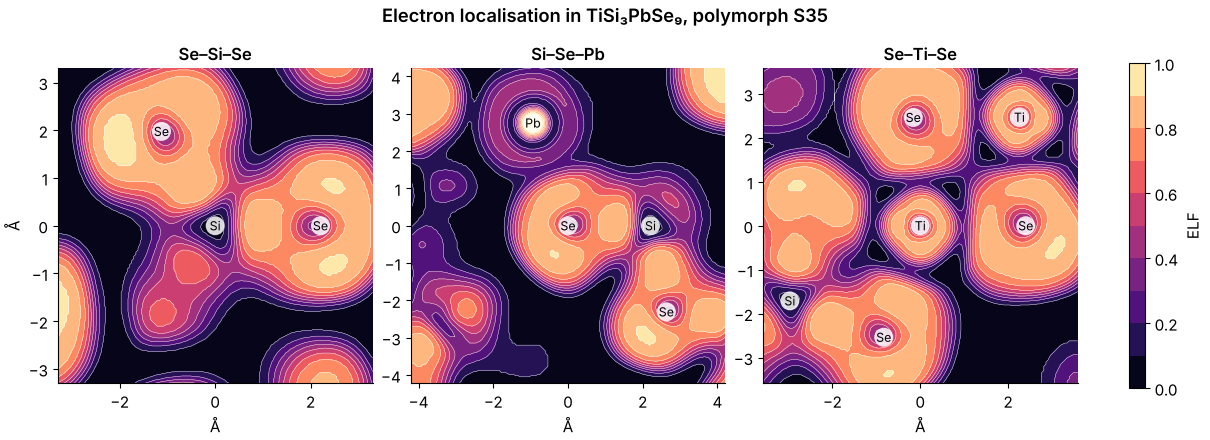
The electron localisation function of the valence electrons in planes through Se–Si–Se, Si–Se–Pb and Se–Ti–Se. Atoms within 0.35 Å of a plane are labelled, and values inside their cores mean nothing. Any specks or ragged edges where the density is low are numerical noise.

VASP averages an electron's electrostatic energy in the smooth density over a small sphere round each nucleus. Between atoms of one element, a lower energy tends to bind the core electrons more tightly. It isn't a core level, which also feels exchange and correlation, and the true shape of the atom's own shells inside its sphere. So calculated core levels can split by more or less. These are VASP's values in eV, with the atoms in order of atomic number.

```
 average (electrostatic) potential at core
       1 -90.7204       2 -90.6232       3 -90.5021       4 -90.4410       5 -90.6265
       6 -90.5879       7 -90.6232       8 -90.7204       9 -90.4410      10 -90.5021
      11 -90.5879      12 -90.6265      13-107.5995      14-107.6122      15-107.6122
      16-107.5995      17 -59.3725      18 -59.4556      19 -59.7111      20 -59.6685
      21 -59.7857      22 -60.0817      23 -59.6872      24 -59.6307      25 -59.5942
      26 -59.6625      27 -59.7100      28 -59.6934      29 -59.0277      30 -59.4121
      31 -59.6378      32 -59.8308      33 -60.0817      34 -59.5252      35 -59.4556
      36 -59.3725      37 -59.5942      38 -59.6872      39 -59.7100      40 -59.5252
      41 -59.6685      42 -59.8308      43 -59.7111      44 -59.6934      45 -59.7857
      46 -59.6625      47 -59.0828      48 -59.6378      49 -59.4121      50 -59.0828
      51 -59.0277      52 -59.6307      53 -58.8965      54 -58.8436      55 -58.8436
      56 -58.8965
```

| Site | Energy at the core (eV) | Below the element's mean (eV) | Madelung potential of the Bader charges (V) | Of the nominal charges (V) |
| --- | --- | --- | --- | --- |
| Ti1 | -107.600 | -0.01 | -12.83 | -29.05 |
| Ti2 | -107.612 | +0.01 | -12.88 | -29.13 |
| Si1 | -90.720 | +0.14 | -15.55 | -30.87 |
| Si2 | -90.623 | +0.04 | -15.76 | -31.20 |
| Si3 | -90.502 | -0.08 | -16.55 | -32.47 |
| Si4 | -90.441 | -0.14 | -16.94 | -33.06 |
| Si5 | -90.626 | +0.04 | -16.21 | -31.13 |
| Si6 | -90.588 | 0.00 | -16.22 | -31.17 |
| Pb1 | -58.897 | +0.03 | -8.00 | -16.17 |
| Pb2 | -58.844 | -0.03 | -8.41 | -16.99 |
| Se1 | -59.373 | -0.21 | +7.79 | +20.03 |
| Se2 | -59.456 | -0.13 | +7.99 | +20.28 |
| Se3 | -59.711 | +0.12 | +10.78 | +22.39 |
| Se4 | -59.669 | +0.08 | +10.40 | +20.04 |
| Se5 | -59.786 | +0.20 | +10.64 | +22.18 |
| Se6 | -60.082 | +0.49 | +11.00 | +20.94 |
| Se7 | -59.687 | +0.10 | +10.25 | +19.62 |
| Se8 | -59.631 | +0.04 | +11.28 | +20.98 |
| Se9 | -59.594 | +0.01 | +10.69 | +22.45 |
| Se10 | -59.663 | +0.08 | +11.10 | +20.85 |
| Se11 | -59.710 | +0.12 | +10.78 | +22.77 |
| Se12 | -59.693 | +0.11 | +11.28 | +21.47 |
| Se13 | -59.028 | -0.56 | +7.95 | +15.65 |
| Se14 | -59.412 | -0.18 | +9.38 | +19.79 |
| Se15 | -59.638 | +0.05 | +9.05 | +19.50 |
| Se16 | -59.831 | +0.24 | +11.24 | +21.09 |
| Se17 | -59.525 | -0.06 | +10.93 | +20.81 |
| Se18 | -59.083 | -0.50 | +8.81 | +17.04 |

The Madelung potentials are Ewald sums over point charges at the other nuclei. A higher one binds electrons more tightly, but it leaves out the atom's own charge and the shapes of its neighbours, so it need not follow small shifts. Their energy, E = ½ Σ qV, is -7.87 eV per atom with the Bader charges and -32.04 with the nominal ones.

## Thermal expansion and heat capacity of polymorph S35

The phonons here are calculated in the learned interatomic potential that was used for the structure search.

A harmonic crystal doesn't expand. A real one does because its frequencies change with strain, so that straining it can lower the phonons' free energy at the cost of some elastic energy. Two routes are taken. The first expands to first order about the static structure, which gives every direction. The second finds the least of the free energy over several volumes, which also gives the bulk modulus against temperature, but it keeps the static shape of the cell at each volume. Neither includes the change of frequency that the phonons' own amplitudes bring.

### Polymorph S35

The structure (P-1, 56 atoms) was taken from DFT and relaxed again in the learned potential, since phonons need a structure at rest in the forces that are used. Its volume went from 26.713 to 26.032 Å³ per atom, a change of −2.5%, and the furthest that an atom moved within the cell was 0.098 Å. The conventional cell is then a = 6.125, b = 14.348 and c = 16.876 Å, with α = 94.5°, β = 93.6° and γ = 98.6°.

The force constants come from moving each of the 56 atoms of the primitive cell by ±0.02 Å along three axes, in a supercell of 1680 atoms whose shortest repeat is 36.3 Å. On a mesh of 12×6×4 wave vectors, which avoids Γ, the frequencies reach 15.27 THz and average 5.75 THz. The lowest is 0.14 THz, so none is imaginary.

The mesh's modes are spread as follows, per atom of the crystal. Each mode is divided among the elements by their shares of its kinetic energy.

| Frequency (THz) | All | Si | Ti | Se | Pb |
| --- | --- | --- | --- | --- | --- |
| 0.00 to 0.51 | 0.0136 | 0.0010 | 0.0005 | 0.0090 | 0.0031 |
| 0.51 to 1.02 | 0.1142 | 0.0051 | 0.0026 | 0.0596 | 0.0470 |
| 1.02 to 1.53 | 0.2073 | 0.0092 | 0.0039 | 0.1141 | 0.0802 |
| 1.53 to 2.04 | 0.2388 | 0.0122 | 0.0076 | 0.1822 | 0.0369 |
| 2.04 to 2.55 | 0.2008 | 0.0121 | 0.0079 | 0.1695 | 0.0113 |
| 2.55 to 3.06 | 0.2025 | 0.0152 | 0.0074 | 0.1724 | 0.0076 |
| 3.06 to 3.56 | 0.2068 | 0.0138 | 0.0128 | 0.1745 | 0.0056 |
| 3.56 to 4.07 | 0.1819 | 0.0134 | 0.0072 | 0.1567 | 0.0046 |
| 4.07 to 4.58 | 0.2243 | 0.0130 | 0.0052 | 0.1990 | 0.0072 |
| 4.58 to 5.09 | 0.1765 | 0.0108 | 0.0032 | 0.1561 | 0.0063 |
| 5.09 to 5.60 | 0.1260 | 0.0080 | 0.0037 | 0.1108 | 0.0035 |
| 5.60 to 6.11 | 0.0453 | 0.0003 | 0.0062 | 0.0387 | 0.0001 |
| 6.11 to 6.62 | 0.1037 | 0.0011 | 0.0254 | 0.0769 | 0.0002 |
| 6.62 to 7.13 | 0.1688 | 0.0013 | 0.0383 | 0.1288 | 0.0003 |
| 7.13 to 7.64 | 0.0734 | 0.0010 | 0.0233 | 0.0490 | 0.0002 |
| 7.64 to 8.15 | 0.0017 | 0.0000 | 0.0012 | 0.0005 | 0.0000 |
| 9.17 to 9.67 | 0.0357 | 0.0005 | 0.0276 | 0.0075 | 0.0000 |
| 9.67 to 10.18 | 0.0417 | 0.0056 | 0.0266 | 0.0095 | 0.0000 |
| 10.18 to 10.69 | 0.0298 | 0.0241 | 0.0001 | 0.0056 | 0.0000 |
| 10.69 to 11.20 | 0.0506 | 0.0388 | 0.0001 | 0.0117 | 0.0000 |
| 11.20 to 11.71 | 0.0551 | 0.0430 | 0.0002 | 0.0118 | 0.0000 |
| 11.71 to 12.22 | 0.1013 | 0.0801 | 0.0010 | 0.0202 | 0.0000 |
| 12.22 to 12.73 | 0.0694 | 0.0557 | 0.0010 | 0.0128 | 0.0000 |
| 12.73 to 13.24 | 0.0789 | 0.0649 | 0.0006 | 0.0133 | 0.0000 |
| 13.24 to 13.75 | 0.0733 | 0.0613 | 0.0005 | 0.0115 | 0.0000 |
| 13.75 to 14.26 | 0.0357 | 0.0301 | 0.0002 | 0.0054 | 0.0000 |
| 14.26 to 14.77 | 0.0549 | 0.0457 | 0.0000 | 0.0092 | 0.0000 |
| 14.77 to 15.28 | 0.0879 | 0.0755 | 0.0000 | 0.0124 | 0.0000 |

#### Heat capacity and entropy

With x = hν/kT, a mode adds k·x²eˣ/(eˣ − 1)² to the heat capacity, k[x/(eˣ − 1) − ln(1 − e⁻ˣ)] to the entropy, and hν/2 + kT ln(1 − e⁻ˣ) to the free energy. These are averaged over the mesh, and given per atom. The mean square frequency is 50.78 THz², which corresponds to a Debye temperature of (h/k)·√(5⟨ν²⟩/3) = 441 K.

| T (K) | Free energy (meV) | Energy (meV) | Entropy (k) | Cv (k) | Cv (J/(g K)) |
| --- | --- | --- | --- | --- | --- |
| 0 | 35.68 | 35.68 | 0.0000 | 0.0000 | 0.0000 |
| 30 | 35.42 | 36.23 | 0.3138 | 0.5717 | 0.0634 |
| 40 | 35.06 | 36.83 | 0.5139 | 0.8278 | 0.0918 |
| 50 | 34.53 | 37.65 | 0.7238 | 1.0571 | 0.1172 |
| 75 | 32.40 | 40.43 | 1.2423 | 1.5023 | 0.1665 |
| 100 | 29.20 | 44.02 | 1.7196 | 1.8147 | 0.2012 |
| 125 | 25.03 | 48.19 | 2.1507 | 2.0473 | 0.2269 |
| 150 | 19.97 | 52.81 | 2.5405 | 2.2258 | 0.2467 |
| 200 | 7.52 | 62.97 | 3.2175 | 2.4726 | 0.2741 |
| 250 | −7.61 | 73.98 | 3.7870 | 2.6252 | 0.2910 |
| 300 | −25.00 | 85.52 | 4.2749 | 2.7229 | 0.3018 |
| 350 | −44.35 | 97.40 | 4.6998 | 2.7882 | 0.3091 |
| 400 | −65.43 | 109.51 | 5.0753 | 2.8334 | 0.3141 |
| 450 | −88.03 | 121.80 | 5.4110 | 2.8659 | 0.3177 |
| 500 | −112.01 | 134.20 | 5.7142 | 2.8899 | 0.3204 |
| 600 | −163.60 | 159.25 | 6.2442 | 2.9221 | 0.3239 |
| 700 | −219.40 | 184.53 | 6.6963 | 2.9422 | 0.3261 |
| 800 | −278.84 | 209.94 | 7.0901 | 2.9554 | 0.3276 |
| 900 | −341.47 | 235.45 | 7.4388 | 2.9646 | 0.3286 |
| 1000 | −406.94 | 261.03 | 7.7515 | 2.9712 | 0.3294 |

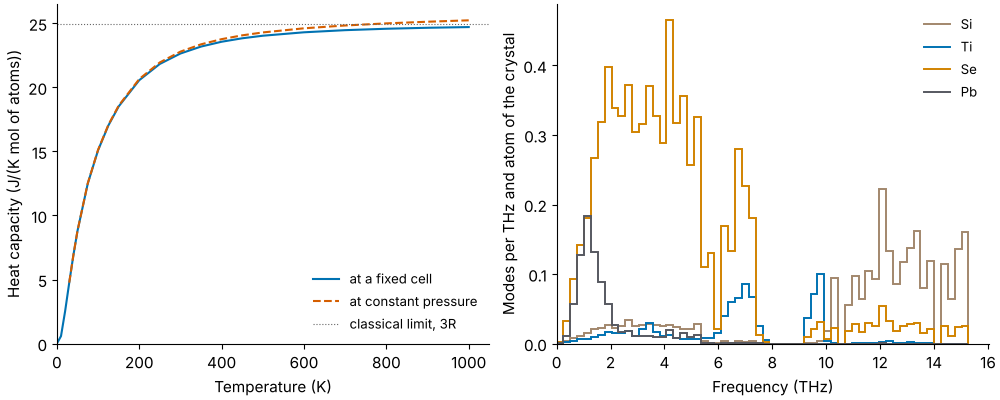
The lattice's heat capacity in S35 (left), and the density of the phonons from which it comes, divided among the elements by their shares of each mode's kinetic energy (right).

#### Stiffness

The cell was strained by ±0.6% in each of the six Voigt directions, with shears as engineering strains, and its atoms were relaxed each time. x, y and z are the Cartesian axes in which the conventional cell's unit vectors are a = (1.000, 0.005, 0.001), b = (−0.154, 0.988, 0.006), c = (−0.064, −0.096, 0.993). Stresses are in GPa, and positive in tension.

| Strain | xx | yy | zz | yz | xz | xy | Energy (meV/atom) | Largest shift (Å) |
| --- | --- | --- | --- | --- | --- | --- | --- | --- |
| +xx | 0.370 | 0.049 | 0.074 | 0.017 | 0.012 | 0.013 | 0.184 | 0.025 |
| −xx | −0.379 | −0.052 | −0.077 | −0.018 | −0.011 | −0.014 | 0.186 | 0.025 |
| +yy | 0.048 | 0.169 | 0.088 | 0.010 | 0.003 | 0.002 | 0.086 | 0.021 |
| −yy | −0.051 | −0.187 | −0.092 | −0.011 | −0.003 | −0.002 | 0.092 | 0.021 |
| +zz | 0.075 | 0.086 | 0.220 | −0.007 | 0.013 | 0.004 | 0.111 | 0.033 |
| −zz | −0.077 | −0.094 | −0.234 | 0.011 | −0.012 | −0.004 | 0.115 | 0.032 |
| +yz | 0.016 | 0.010 | −0.012 | 0.054 | −0.017 | −0.011 | 0.029 | 0.039 |
| −yz | −0.016 | −0.011 | 0.006 | −0.055 | 0.017 | 0.012 | 0.029 | 0.039 |
| +xz | 0.012 | 0.002 | 0.011 | −0.018 | 0.105 | 0.006 | 0.053 | 0.031 |
| −xz | −0.014 | −0.005 | −0.015 | 0.016 | −0.105 | −0.006 | 0.054 | 0.030 |
| +xy | 0.015 | 0.002 | 0.004 | −0.013 | 0.006 | 0.040 | 0.022 | 0.025 |
| −xy | −0.012 | −0.003 | −0.004 | 0.011 | −0.006 | −0.041 | 0.022 | 0.024 |

Each column of the stiffness is the difference between two such stresses over 0.012. So C₁₁ = (0.370 − (−0.379))/0.012 = 62.4 GPa. Making the matrix symmetric and giving it the relaxed structure's symmetry changes no entry by more than 0.1 GPa.

| C (GPa) | xx | yy | zz | yz | xz | xy |
| --- | --- | --- | --- | --- | --- | --- |
| xx | 62.4 | 8.3 | 12.6 | 2.8 | 2.0 | 2.3 |
| yy | 8.3 | 29.6 | 15.0 | 1.7 | 0.5 | 0.4 |
| zz | 12.6 | 15.0 | 37.9 | −1.5 | 2.1 | 0.7 |
| yz | 2.8 | 1.7 | −1.5 | 9.1 | −2.8 | −2.0 |
| xz | 2.0 | 0.5 | 2.1 | −2.8 | 17.5 | 1.0 |
| xy | 2.3 | 0.4 | 0.7 | −2.0 | 1.0 | 6.8 |

Its least eigenvalue is 5.3 GPa, so it resists every strain. Its inverse is the compliance S, and one over the sum of S's upper left nine entries is the static bulk modulus under even pressure, 20.5 GPa.

#### Grüneisen parameters

The force constants were calculated again in each of the twelve strained cells. A mode with eigenvector e and angular frequency ω then has γᵢ = −⟨e|∂D/∂εᵢ|e⟩/(2ω²) = −∂ln ω/∂εᵢ, where D is the dynamical matrix, and its volume parameter is the mean of γ along x, y and z. The optical modes at Γ are these. Modes within 0.005 THz share their mean. No separate long-range electric term is added to the phonons, so the splitting of longitudinal from transverse optical modes is missing at Γ and rough near it.

| Mode | THz | Mostly | γ xx | γ yy | γ zz | γ volume |
| --- | --- | --- | --- | --- | --- | --- |
| 4 | 0.41 | Se 66% | −2.67 | 6.13 | −0.13 | 1.11 |
| 5 | 0.73 | Se 47% | 1.27 | 2.39 | 2.31 | 1.99 |
| 6 | 0.73 | Se 65% | 1.27 | 2.39 | 2.31 | 1.99 |
| 7 | 0.81 | Se 62% | 1.97 | 0.78 | 4.04 | 2.26 |
| 8 | 0.90 | Se 61% | 2.43 | 1.05 | 3.14 | 2.21 |
| 9 | 0.92 | Se 62% | 0.96 | 3.67 | 1.96 | 2.20 |
| 10 | 0.94 | Pb 53% | 0.74 | 2.38 | 1.75 | 1.63 |
| 11 | 0.95 | Se 47% | 0.96 | 0.34 | 1.75 | 1.02 |
| 12 | 1.04 | Se 60% | 2.05 | 2.36 | 2.92 | 2.45 |
| 13 | 1.17 | Se 59% | 1.33 | 0.72 | 1.15 | 1.06 |
| 14 | 1.21 | Pb 62% | 0.67 | 2.45 | 1.08 | 1.40 |
| 15 | 1.24 | Pb 65% | 0.75 | 1.43 | 0.81 | 0.99 |
| 16 | 1.31 | Se 58% | −0.09 | 0.64 | 0.47 | 0.34 |
| 17 | 1.33 | Se 58% | 0.57 | 2.02 | 1.78 | 1.46 |
| 18 | 1.38 | Se 64% | 0.86 | 2.11 | 2.29 | 1.75 |
| 19 | 1.52 | Se 60% | 1.42 | 1.60 | 2.22 | 1.75 |
| 20 | 1.52 | Se 79% | 1.42 | 1.60 | 2.22 | 1.75 |
| 21 | 1.55 | Se 74% | 0.39 | 1.51 | 1.46 | 1.12 |
| 22 | 1.61 | Se 74% | 1.07 | 2.48 | 1.26 | 1.60 |
| 23 | 1.62 | Se 84% | 0.90 | 1.02 | 0.74 | 0.88 |
| 24 | 1.66 | Se 69% | 0.03 | 0.60 | 0.65 | 0.43 |
| 25 | 1.67 | Se 76% | 0.53 | 0.66 | 0.99 | 0.72 |
| 26 | 1.69 | Se 65% | 1.33 | 0.48 | 1.17 | 1.00 |
| 27 | 1.73 | Se 79% | 0.79 | 1.70 | 0.83 | 1.11 |
| 28 | 1.79 | Se 70% | 1.58 | 1.02 | 0.61 | 1.07 |
| 29 | 1.82 | Se 64% | 0.84 | 0.24 | 0.45 | 0.51 |
| 30 | 1.83 | Se 73% | 0.85 | 1.05 | 0.66 | 0.85 |
| 31 | 1.90 | Se 82% | 0.55 | 1.46 | 0.48 | 0.83 |
| 32 | 1.93 | Se 68% | 1.04 | 1.79 | 0.92 | 1.25 |
| 33 | 1.95 | Se 69% | 1.13 | 1.23 | 1.12 | 1.16 |
| 34 | 1.99 | Se 87% | 1.18 | 1.26 | 1.13 | 1.19 |
| 35 | 2.06 | Se 90% | 1.74 | 1.04 | 1.57 | 1.45 |
| 36 | 2.07 | Se 89% | 1.47 | 1.12 | 1.35 | 1.31 |
| 37 | 2.16 | Se 84% | 0.47 | 1.25 | 0.96 | 0.90 |
| 38 | 2.17 | Se 74% | 0.72 | 0.62 | 1.28 | 0.87 |
| 39 | 2.23 | Se 87% | 1.41 | 0.43 | 0.89 | 0.91 |
| 40 | 2.24 | Se 85% | 0.98 | 0.50 | 1.16 | 0.88 |
| 41 | 2.25 | Se 85% | 0.92 | 1.20 | 1.04 | 1.05 |
| 42 | 2.32 | Se 75% | 1.09 | 1.12 | 1.82 | 1.34 |
| 43 | 2.41 | Se 90% | 0.43 | 0.25 | 0.63 | 0.44 |
| 44 | 2.43 | Se 91% | 0.77 | 0.49 | 0.86 | 0.70 |
| 45 | 2.56 | Se 79% | 0.12 | 0.26 | 0.09 | 0.16 |
| 46 | 2.63 | Se 83% | 0.37 | 0.57 | 0.27 | 0.40 |
| 47 | 2.63 | Se 87% | 0.48 | 0.39 | 0.81 | 0.56 |
| 48 | 2.70 | Se 84% | 0.21 | 0.71 | 1.42 | 0.78 |
| 49 | 2.76 | Se 88% | 0.54 | 0.12 | 0.22 | 0.29 |
| 50 | 2.80 | Se 84% | 1.06 | 0.17 | 0.32 | 0.52 |
| 51 | 2.86 | Se 90% | 0.98 | 0.51 | 0.68 | 0.72 |
| 52 | 2.89 | Se 90% | 0.94 | 0.54 | 1.08 | 0.85 |
| 53 | 2.92 | Se 88% | 0.25 | 0.55 | 0.40 | 0.40 |
| 54 | 2.95 | Se 87% | 0.95 | 0.35 | 1.16 | 0.82 |
| 55 | 3.04 | Se 86% | 0.37 | 0.27 | 0.65 | 0.43 |
| 56 | 3.04 | Se 78% | 0.37 | 0.27 | 0.65 | 0.43 |
| 57 | 3.08 | Se 85% | 0.45 | 0.32 | 0.70 | 0.49 |
| 58 | 3.18 | Se 81% | 0.83 | 0.58 | 0.68 | 0.70 |
| 59 | 3.25 | Se 87% | 0.96 | 0.25 | 0.84 | 0.68 |
| 60 | 3.28 | Se 84% | 0.51 | 0.70 | 0.67 | 0.63 |
| 61 | 3.31 | Se 86% | 0.05 | 0.48 | 0.92 | 0.49 |
| 62 | 3.32 | Se 83% | 0.74 | 0.44 | 0.95 | 0.71 |
| 63 | 3.36 | Se 78% | 0.27 | 0.49 | 0.52 | 0.43 |
| 64 | 3.42 | Se 85% | 0.31 | 0.62 | 0.99 | 0.64 |
| 65 | 3.47 | Se 89% | 0.57 | 0.15 | 0.72 | 0.48 |
| 66 | 3.49 | Se 84% | 0.78 | 0.15 | 0.47 | 0.47 |
| 67 | 3.58 | Se 82% | −0.01 | 0.13 | 0.39 | 0.17 |
| 68 | 3.68 | Se 80% | 0.46 | 0.03 | 0.34 | 0.28 |
| 69 | 3.71 | Se 86% | 0.17 | 0.32 | 0.54 | 0.34 |
| 70 | 3.74 | Se 87% | 0.22 | 0.63 | 0.49 | 0.45 |
| 71 | 3.79 | Se 88% | 0.34 | 0.35 | 0.51 | 0.40 |
| 72 | 3.82 | Se 87% | 0.28 | 0.30 | 0.57 | 0.38 |
| 73 | 3.93 | Se 86% | 0.27 | 0.20 | 0.24 | 0.24 |
| 74 | 3.94 | Se 86% | 0.44 | 0.44 | 0.32 | 0.40 |
| 75 | 3.99 | Se 93% | 0.45 | 0.48 | 0.37 | 0.43 |
| 76 | 4.06 | Se 93% | 0.44 | 0.64 | 0.64 | 0.58 |
| 77 | 4.07 | Se 90% | −0.47 | 0.47 | 0.36 | 0.12 |
| 78 | 4.08 | Se 91% | −0.19 | 0.60 | 0.46 | 0.29 |
| 79 | 4.15 | Se 88% | 0.25 | 0.26 | 0.45 | 0.32 |
| 80 | 4.19 | Se 90% | 0.23 | 0.03 | 0.31 | 0.19 |
| 81 | 4.20 | Se 88% | 0.01 | 0.36 | 0.38 | 0.25 |
| 82 | 4.22 | Se 86% | 0.08 | 0.17 | 0.22 | 0.16 |
| 83 | 4.23 | Se 87% | 0.10 | 0.02 | 0.17 | 0.10 |
| 84 | 4.31 | Se 88% | 0.23 | 0.44 | 0.62 | 0.43 |
| 85 | 4.41 | Se 85% | 0.31 | 0.15 | 0.17 | 0.21 |
| 86 | 4.42 | Se 84% | 0.49 | 0.19 | 0.20 | 0.29 |
| 87 | 4.46 | Se 86% | 0.14 | 0.23 | 0.27 | 0.21 |
| 88 | 4.49 | Se 89% | 0.21 | 0.36 | 0.53 | 0.37 |
| 89 | 4.60 | Se 93% | 0.51 | 0.25 | 0.46 | 0.41 |
| 90 | 4.60 | Se 95% | 0.63 | 0.33 | 0.50 | 0.49 |
| 91 | 4.68 | Se 89% | −0.23 | 0.21 | 0.21 | 0.06 |
| 92 | 4.72 | Se 87% | −0.30 | 0.25 | 0.17 | 0.04 |
| 93 | 4.80 | Se 87% | −0.03 | 0.18 | 0.09 | 0.08 |
| 94 | 4.81 | Se 87% | −0.06 | 0.04 | −0.01 | −0.01 |
| 95 | 4.93 | Se 87% | −0.01 | 0.08 | 0.18 | 0.08 |
| 96 | 4.95 | Se 90% | 0.18 | 0.20 | 0.23 | 0.20 |
| 97 | 5.05 | Se 86% | 0.11 | 0.00 | 0.13 | 0.08 |
| 98 | 5.07 | Se 85% | 0.18 | 0.00 | 0.11 | 0.10 |
| 99 | 5.21 | Se 88% | 0.09 | 0.15 | 0.13 | 0.12 |
| 100 | 5.23 | Se 87% | 0.24 | 0.07 | 0.15 | 0.15 |
| 101 | 5.24 | Se 85% | 0.16 | 0.04 | −0.04 | 0.05 |
| 102 | 5.24 | Se 86% | 0.04 | 0.05 | −0.09 | 0.00 |
| 103 | 5.35 | Se 87% | 0.19 | −0.05 | −0.04 | 0.03 |
| 104 | 5.37 | Se 87% | 0.19 | −0.01 | −0.01 | 0.06 |
| 105 | 5.42 | Se 86% | 0.80 | 0.37 | 0.25 | 0.47 |
| 106 | 5.43 | Se 85% | 0.81 | 0.55 | 0.29 | 0.55 |
| 107 | 5.71 | Se 94% | 0.58 | 0.13 | 0.28 | 0.33 |
| 108 | 5.77 | Se 94% | 0.62 | 0.26 | 0.34 | 0.41 |
| 109 | 6.08 | Se 65% | −0.11 | 0.15 | 0.48 | 0.18 |
| 110 | 6.12 | Se 66% | −0.07 | 0.25 | 0.36 | 0.18 |
| 111 | 6.13 | Se 85% | 0.22 | 0.18 | 0.28 | 0.23 |
| 112 | 6.13 | Se 85% | 0.22 | 0.18 | 0.28 | 0.23 |
| 113 | 6.35 | Se 69% | 0.26 | 0.26 | 0.45 | 0.32 |
| 114 | 6.38 | Se 65% | 0.36 | 0.33 | 0.53 | 0.41 |
| 115 | 6.67 | Se 60% | 0.51 | 0.25 | 0.21 | 0.32 |
| 116 | 6.70 | Se 85% | 0.42 | 0.19 | 0.30 | 0.30 |
| 117 | 6.75 | Se 72% | 0.45 | 0.19 | 0.28 | 0.31 |
| 118 | 6.78 | Se 91% | 0.31 | 0.23 | 0.35 | 0.30 |
| 119 | 6.82 | Se 93% | 0.29 | 0.23 | 0.19 | 0.24 |
| 120 | 6.83 | Se 92% | 0.25 | 0.16 | 0.23 | 0.21 |
| 121 | 6.93 | Se 93% | 0.32 | 0.15 | 0.32 | 0.26 |
| 122 | 6.96 | Se 95% | 0.30 | 0.23 | 0.25 | 0.26 |
| 123 | 7.02 | Se 54% | −0.21 | −0.10 | 0.46 | 0.05 |
| 124 | 7.06 | Ti 55% | −0.15 | −0.16 | 0.54 | 0.08 |
| 125 | 7.33 | Se 98% | 0.23 | 0.14 | 0.11 | 0.16 |
| 126 | 7.34 | Se 98% | 0.21 | 0.14 | 0.06 | 0.13 |
| 127 | 7.44 | Ti 69% | −0.15 | −0.01 | 0.33 | 0.06 |
| 128 | 7.59 | Ti 71% | −0.22 | 0.14 | 0.25 | 0.06 |
| 129 | 9.35 | Ti 80% | 0.76 | 0.18 | 0.06 | 0.34 |
| 130 | 9.35 | Ti 80% | 0.76 | 0.18 | 0.06 | 0.34 |
| 131 | 9.85 | Ti 73% | 1.03 | 0.20 | −0.10 | 0.38 |
| 132 | 9.89 | Ti 73% | 1.12 | 0.20 | −0.09 | 0.41 |
| 133 | 10.17 | Si 80% | 0.03 | 0.10 | 0.20 | 0.11 |
| 134 | 10.17 | Si 80% | 0.03 | 0.11 | 0.20 | 0.11 |
| 135 | 10.81 | Si 76% | 0.64 | 0.07 | 0.15 | 0.29 |
| 136 | 10.84 | Si 75% | 0.59 | 0.07 | 0.13 | 0.26 |
| 137 | 11.01 | Si 79% | 0.51 | −0.06 | 0.13 | 0.20 |
| 138 | 11.02 | Si 79% | 0.43 | −0.08 | 0.13 | 0.16 |
| 139 | 11.60 | Si 78% | 0.52 | 0.08 | 0.23 | 0.28 |
| 140 | 11.65 | Si 78% | 0.53 | 0.08 | 0.18 | 0.26 |
| 141 | 11.94 | Si 79% | 0.43 | 0.10 | 0.14 | 0.22 |
| 142 | 11.97 | Si 80% | 0.38 | 0.14 | 0.14 | 0.22 |
| 143 | 12.05 | Si 79% | 0.35 | 0.13 | 0.35 | 0.28 |
| 144 | 12.13 | Si 79% | 0.33 | 0.17 | 0.30 | 0.27 |
| 145 | 12.19 | Si 79% | 0.31 | 0.08 | 0.29 | 0.23 |
| 146 | 12.22 | Si 79% | 0.39 | 0.04 | 0.29 | 0.24 |
| 147 | 12.38 | Si 79% | 0.27 | 0.08 | 0.32 | 0.22 |
| 148 | 12.41 | Si 78% | 0.27 | 0.07 | 0.30 | 0.21 |
| 149 | 12.61 | Si 83% | 0.41 | 0.16 | 0.20 | 0.26 |
| 150 | 12.63 | Si 83% | 0.40 | 0.13 | 0.20 | 0.24 |
| 151 | 12.81 | Si 82% | 0.28 | 0.15 | 0.12 | 0.18 |
| 152 | 12.83 | Si 82% | 0.27 | 0.15 | 0.18 | 0.20 |
| 153 | 13.05 | Si 82% | 0.29 | 0.14 | 0.14 | 0.19 |
| 154 | 13.12 | Si 82% | 0.24 | 0.19 | 0.18 | 0.20 |
| 155 | 13.34 | Si 84% | 0.30 | 0.09 | 0.10 | 0.16 |
| 156 | 13.38 | Si 84% | 0.25 | 0.11 | 0.20 | 0.19 |
| 157 | 13.43 | Si 85% | 0.23 | 0.15 | 0.20 | 0.19 |
| 158 | 13.44 | Si 84% | 0.30 | 0.14 | 0.21 | 0.22 |
| 159 | 13.75 | Si 84% | 0.13 | 0.13 | 0.23 | 0.16 |
| 160 | 13.76 | Si 84% | 0.13 | 0.14 | 0.21 | 0.16 |
| 161 | 14.40 | Si 82% | 0.12 | 0.06 | 0.22 | 0.13 |
| 162 | 14.49 | Si 82% | 0.11 | 0.06 | 0.16 | 0.11 |
| 163 | 14.71 | Si 86% | 0.30 | 0.18 | 0.25 | 0.24 |
| 164 | 14.75 | Si 85% | 0.28 | 0.20 | 0.27 | 0.25 |
| 165 | 14.78 | Si 84% | 0.36 | 0.13 | 0.36 | 0.28 |
| 166 | 14.87 | Si 84% | 0.36 | 0.13 | 0.29 | 0.26 |
| 167 | 14.96 | Si 86% | 0.27 | 0.15 | 0.21 | 0.21 |
| 168 | 15.12 | Si 87% | 0.25 | 0.14 | 0.21 | 0.20 |

Over the whole mesh, with the branches numbered by frequency at each wave vector:

| Branch | Range (THz) | Mean γ | Its standard deviation | Heat capacity at 300 K (k) | Mostly |
| --- | --- | --- | --- | --- | --- |
| 1 | 0.14 to 0.76 | 2.65 | 0.69 | 0.999 | Se 59% |
| 2 | 0.18 to 0.81 | 2.49 | 0.61 | 0.999 | Se 55% |
| 3 | 0.32 to 0.98 | 1.81 | 0.48 | 0.999 | Se 57% |
| 4 | 0.44 to 1.02 | 1.76 | 0.55 | 0.999 | Se 51% |
| 5 | 0.61 to 1.05 | 1.71 | 0.53 | 0.998 | Se 51% |
| 6 | 0.69 to 1.10 | 1.45 | 0.56 | 0.998 | Se 50% |
| 7 | 0.74 to 1.12 | 1.41 | 0.43 | 0.998 | Se 48% |
| 8 | 0.79 to 1.14 | 1.35 | 0.43 | 0.998 | Pb 49% |
| 9 | 0.86 to 1.21 | 1.30 | 0.39 | 0.998 | Pb 48% |
| 10 | 0.91 to 1.23 | 1.32 | 0.42 | 0.997 | Se 49% |
| 11 | 0.95 to 1.30 | 1.26 | 0.38 | 0.997 | Se 51% |
| 12 | 1.04 to 1.34 | 1.18 | 0.38 | 0.997 | Se 50% |
| 13 | 1.08 to 1.37 | 1.24 | 0.28 | 0.997 | Se 49% |
| 14 | 1.13 to 1.41 | 1.31 | 0.28 | 0.996 | Se 52% |
| 15 | 1.21 to 1.45 | 1.23 | 0.28 | 0.996 | Se 57% |
| 16 | 1.27 to 1.49 | 1.19 | 0.31 | 0.996 | Se 62% |
| 17 | 1.33 to 1.53 | 1.16 | 0.28 | 0.996 | Se 68% |
| 18 | 1.36 to 1.56 | 1.09 | 0.30 | 0.995 | Se 68% |
| 19 | 1.41 to 1.57 | 1.10 | 0.36 | 0.995 | Se 71% |
| 20 | 1.48 to 1.60 | 1.11 | 0.28 | 0.995 | Se 69% |
| 21 | 1.53 to 1.66 | 1.16 | 0.24 | 0.995 | Se 71% |
| 22 | 1.57 to 1.70 | 1.15 | 0.21 | 0.994 | Se 73% |
| 23 | 1.62 to 1.78 | 0.96 | 0.24 | 0.994 | Se 75% |
| 24 | 1.64 to 1.80 | 0.99 | 0.20 | 0.994 | Se 75% |
| 25 | 1.68 to 1.88 | 1.15 | 0.24 | 0.993 | Se 77% |
| 26 | 1.71 to 1.95 | 1.03 | 0.21 | 0.993 | Se 75% |
| 27 | 1.73 to 1.96 | 1.09 | 0.18 | 0.993 | Se 76% |
| 28 | 1.79 to 1.99 | 1.09 | 0.19 | 0.992 | Se 78% |
| 29 | 1.81 to 2.01 | 1.05 | 0.18 | 0.992 | Se 79% |
| 30 | 1.83 to 2.04 | 1.06 | 0.21 | 0.992 | Se 81% |
| 31 | 1.88 to 2.08 | 0.95 | 0.15 | 0.992 | Se 81% |
| 32 | 1.91 to 2.10 | 1.08 | 0.17 | 0.991 | Se 82% |
| 33 | 1.95 to 2.13 | 1.06 | 0.18 | 0.991 | Se 85% |
| 34 | 1.98 to 2.17 | 0.98 | 0.14 | 0.991 | Se 84% |
| 35 | 2.03 to 2.22 | 1.01 | 0.15 | 0.990 | Se 85% |
| 36 | 2.06 to 2.26 | 1.07 | 0.15 | 0.990 | Se 86% |
| 37 | 2.08 to 2.36 | 0.80 | 0.22 | 0.989 | Se 85% |
| 38 | 2.11 to 2.38 | 0.85 | 0.19 | 0.989 | Se 85% |
| 39 | 2.17 to 2.46 | 0.87 | 0.14 | 0.989 | Se 83% |
| 40 | 2.19 to 2.49 | 0.86 | 0.17 | 0.988 | Se 83% |
| 41 | 2.26 to 2.51 | 0.75 | 0.17 | 0.988 | Se 84% |
| 42 | 2.32 to 2.56 | 0.70 | 0.20 | 0.987 | Se 83% |
| 43 | 2.39 to 2.59 | 0.56 | 0.13 | 0.987 | Se 86% |
| 44 | 2.41 to 2.61 | 0.62 | 0.11 | 0.987 | Se 86% |
| 45 | 2.52 to 2.66 | 0.51 | 0.13 | 0.986 | Se 84% |
| 46 | 2.54 to 2.68 | 0.56 | 0.14 | 0.986 | Se 84% |
| 47 | 2.60 to 2.78 | 0.57 | 0.15 | 0.985 | Se 84% |
| 48 | 2.62 to 2.80 | 0.62 | 0.10 | 0.985 | Se 85% |
| 49 | 2.69 to 2.84 | 0.57 | 0.15 | 0.984 | Se 85% |
| 50 | 2.73 to 2.86 | 0.57 | 0.11 | 0.984 | Se 84% |
| 51 | 2.75 to 2.89 | 0.57 | 0.10 | 0.983 | Se 86% |
| 52 | 2.80 to 2.92 | 0.65 | 0.15 | 0.983 | Se 86% |
| 53 | 2.89 to 3.05 | 0.58 | 0.14 | 0.982 | Se 87% |
| 54 | 2.93 to 3.07 | 0.60 | 0.12 | 0.981 | Se 87% |
| 55 | 2.98 to 3.10 | 0.55 | 0.11 | 0.980 | Se 86% |
| 56 | 3.01 to 3.13 | 0.58 | 0.10 | 0.980 | Se 86% |
| 57 | 3.08 to 3.25 | 0.54 | 0.10 | 0.979 | Se 84% |
| 58 | 3.10 to 3.27 | 0.58 | 0.11 | 0.979 | Se 84% |
| 59 | 3.22 to 3.29 | 0.47 | 0.11 | 0.978 | Se 84% |
| 60 | 3.25 to 3.33 | 0.48 | 0.10 | 0.977 | Se 84% |
| 61 | 3.29 to 3.37 | 0.48 | 0.08 | 0.977 | Se 85% |
| 62 | 3.32 to 3.40 | 0.50 | 0.09 | 0.976 | Se 85% |
| 63 | 3.34 to 3.44 | 0.47 | 0.09 | 0.976 | Se 84% |
| 64 | 3.39 to 3.49 | 0.53 | 0.10 | 0.975 | Se 83% |
| 65 | 3.45 to 3.52 | 0.53 | 0.07 | 0.975 | Se 85% |
| 66 | 3.48 to 3.55 | 0.53 | 0.07 | 0.974 | Se 85% |
| 67 | 3.54 to 3.62 | 0.46 | 0.14 | 0.973 | Se 85% |
| 68 | 3.56 to 3.68 | 0.50 | 0.13 | 0.973 | Se 85% |
| 69 | 3.61 to 3.74 | 0.49 | 0.08 | 0.972 | Se 86% |
| 70 | 3.64 to 3.78 | 0.50 | 0.08 | 0.971 | Se 85% |
| 71 | 3.72 to 3.82 | 0.37 | 0.07 | 0.970 | Se 86% |
| 72 | 3.75 to 3.84 | 0.42 | 0.06 | 0.970 | Se 87% |
| 73 | 3.80 to 3.95 | 0.32 | 0.07 | 0.969 | Se 85% |
| 74 | 3.83 to 3.98 | 0.38 | 0.07 | 0.968 | Se 85% |
| 75 | 3.87 to 4.02 | 0.41 | 0.09 | 0.967 | Se 88% |
| 76 | 3.91 to 4.06 | 0.44 | 0.12 | 0.967 | Se 88% |
| 77 | 4.02 to 4.10 | 0.30 | 0.07 | 0.965 | Se 87% |
| 78 | 4.07 to 4.14 | 0.28 | 0.06 | 0.965 | Se 87% |
| 79 | 4.13 to 4.18 | 0.18 | 0.10 | 0.964 | Se 89% |
| 80 | 4.15 to 4.19 | 0.23 | 0.11 | 0.964 | Se 89% |
| 81 | 4.18 to 4.25 | 0.25 | 0.09 | 0.963 | Se 89% |
| 82 | 4.20 to 4.27 | 0.26 | 0.11 | 0.963 | Se 90% |
| 83 | 4.23 to 4.32 | 0.24 | 0.07 | 0.962 | Se 88% |
| 84 | 4.27 to 4.34 | 0.31 | 0.07 | 0.961 | Se 88% |
| 85 | 4.32 to 4.42 | 0.26 | 0.08 | 0.960 | Se 88% |
| 86 | 4.34 to 4.43 | 0.30 | 0.06 | 0.960 | Se 88% |
| 87 | 4.39 to 4.49 | 0.20 | 0.05 | 0.959 | Se 89% |
| 88 | 4.42 to 4.52 | 0.23 | 0.05 | 0.958 | Se 89% |
| 89 | 4.49 to 4.61 | 0.26 | 0.11 | 0.957 | Se 91% |
| 90 | 4.52 to 4.65 | 0.25 | 0.10 | 0.956 | Se 91% |
| 91 | 4.55 to 4.71 | 0.18 | 0.08 | 0.955 | Se 89% |
| 92 | 4.57 to 4.75 | 0.15 | 0.09 | 0.955 | Se 89% |
| 93 | 4.60 to 4.80 | 0.15 | 0.13 | 0.954 | Se 88% |
| 94 | 4.62 to 4.81 | 0.17 | 0.10 | 0.954 | Se 88% |
| 95 | 4.65 to 4.98 | 0.12 | 0.05 | 0.951 | Se 89% |
| 96 | 4.69 to 4.99 | 0.17 | 0.04 | 0.951 | Se 89% |
| 97 | 4.87 to 5.05 | 0.09 | 0.02 | 0.949 | Se 87% |
| 98 | 4.89 to 5.07 | 0.10 | 0.03 | 0.948 | Se 87% |
| 99 | 4.99 to 5.22 | 0.09 | 0.04 | 0.946 | Se 87% |
| 100 | 5.04 to 5.23 | 0.11 | 0.04 | 0.946 | Se 87% |
| 101 | 5.10 to 5.25 | 0.06 | 0.04 | 0.945 | Se 86% |
| 102 | 5.13 to 5.28 | 0.07 | 0.05 | 0.944 | Se 86% |
| 103 | 5.22 to 5.35 | 0.06 | 0.03 | 0.943 | Se 87% |
| 104 | 5.24 to 5.37 | 0.08 | 0.02 | 0.942 | Se 87% |
| 105 | 5.31 to 5.44 | 0.48 | 0.03 | 0.941 | Se 91% |
| 106 | 5.33 to 5.49 | 0.50 | 0.05 | 0.940 | Se 91% |
| 107 | 5.68 to 5.74 | 0.34 | 0.01 | 0.933 | Se 93% |
| 108 | 5.70 to 5.77 | 0.38 | 0.02 | 0.933 | Se 93% |
| 109 | 6.04 to 6.22 | 0.24 | 0.04 | 0.923 | Se 77% |
| 110 | 6.05 to 6.24 | 0.26 | 0.02 | 0.923 | Se 77% |
| 111 | 6.13 to 6.42 | 0.24 | 0.06 | 0.920 | Se 75% |
| 112 | 6.17 to 6.46 | 0.26 | 0.07 | 0.919 | Se 71% |
| 113 | 6.36 to 6.51 | 0.27 | 0.08 | 0.916 | Se 70% |
| 114 | 6.38 to 6.56 | 0.32 | 0.07 | 0.915 | Se 71% |
| 115 | 6.53 to 6.73 | 0.35 | 0.04 | 0.911 | Se 69% |
| 116 | 6.60 to 6.75 | 0.35 | 0.04 | 0.910 | Se 74% |
| 117 | 6.69 to 6.81 | 0.25 | 0.03 | 0.908 | Se 88% |
| 118 | 6.72 to 6.83 | 0.26 | 0.03 | 0.907 | Se 88% |
| 119 | 6.82 to 6.89 | 0.24 | 0.05 | 0.906 | Se 77% |
| 120 | 6.83 to 6.91 | 0.24 | 0.05 | 0.905 | Se 78% |
| 121 | 6.90 to 6.97 | 0.30 | 0.08 | 0.903 | Se 79% |
| 122 | 6.92 to 6.98 | 0.31 | 0.08 | 0.903 | Se 78% |
| 123 | 6.99 to 7.14 | 0.19 | 0.12 | 0.901 | Se 64% |
| 124 | 7.01 to 7.19 | 0.18 | 0.13 | 0.900 | Se 58% |
| 125 | 7.17 to 7.33 | 0.06 | 0.08 | 0.895 | Se 63% |
| 126 | 7.23 to 7.34 | 0.12 | 0.05 | 0.894 | Se 87% |
| 127 | 7.25 to 7.60 | 0.11 | 0.05 | 0.893 | Se 72% |
| 128 | 7.27 to 7.82 | 0.01 | 0.09 | 0.890 | Ti 53% |
| 129 | 9.33 to 9.48 | 0.36 | 0.02 | 0.830 | Ti 78% |
| 130 | 9.36 to 9.57 | 0.35 | 0.02 | 0.828 | Ti 77% |
| 131 | 9.77 to 9.87 | 0.33 | 0.04 | 0.818 | Ti 74% |
| 132 | 9.86 to 9.97 | 0.34 | 0.05 | 0.815 | Ti 75% |
| 133 | 10.17 to 10.22 | 0.10 | 0.01 | 0.805 | Si 81% |
| 134 | 10.17 to 10.23 | 0.11 | 0.01 | 0.804 | Si 81% |
| 135 | 10.82 to 11.01 | 0.28 | 0.00 | 0.780 | Si 76% |
| 136 | 10.84 to 11.05 | 0.26 | 0.01 | 0.779 | Si 76% |
| 137 | 11.00 to 11.39 | 0.16 | 0.01 | 0.770 | Si 79% |
| 138 | 11.03 to 11.46 | 0.20 | 0.01 | 0.768 | Si 79% |
| 139 | 11.59 to 11.67 | 0.24 | 0.02 | 0.756 | Si 78% |
| 140 | 11.63 to 11.79 | 0.25 | 0.01 | 0.754 | Si 78% |
| 141 | 11.81 to 11.95 | 0.22 | 0.01 | 0.746 | Si 78% |
| 142 | 11.83 to 12.01 | 0.21 | 0.02 | 0.745 | Si 78% |
| 143 | 12.06 to 12.13 | 0.25 | 0.02 | 0.739 | Si 79% |
| 144 | 12.11 to 12.20 | 0.25 | 0.01 | 0.737 | Si 80% |
| 145 | 12.18 to 12.21 | 0.23 | 0.01 | 0.735 | Si 79% |
| 146 | 12.20 to 12.27 | 0.24 | 0.01 | 0.734 | Si 80% |
| 147 | 12.35 to 12.41 | 0.24 | 0.01 | 0.729 | Si 79% |
| 148 | 12.40 to 12.42 | 0.23 | 0.01 | 0.727 | Si 78% |
| 149 | 12.60 to 12.73 | 0.24 | 0.01 | 0.718 | Si 82% |
| 150 | 12.63 to 12.79 | 0.25 | 0.01 | 0.716 | Si 82% |
| 151 | 12.82 to 13.00 | 0.16 | 0.02 | 0.709 | Si 82% |
| 152 | 12.83 to 13.04 | 0.16 | 0.02 | 0.708 | Si 82% |
| 153 | 12.99 to 13.16 | 0.19 | 0.01 | 0.702 | Si 82% |
| 154 | 13.04 to 13.31 | 0.20 | 0.01 | 0.699 | Si 82% |
| 155 | 13.32 to 13.40 | 0.20 | 0.01 | 0.693 | Si 83% |
| 156 | 13.38 to 13.46 | 0.20 | 0.02 | 0.691 | Si 84% |
| 157 | 13.43 to 13.55 | 0.19 | 0.01 | 0.688 | Si 84% |
| 158 | 13.45 to 13.62 | 0.20 | 0.01 | 0.686 | Si 84% |
| 159 | 13.75 to 13.93 | 0.16 | 0.01 | 0.675 | Si 84% |
| 160 | 13.76 to 13.96 | 0.16 | 0.01 | 0.674 | Si 84% |
| 161 | 14.28 to 14.46 | 0.15 | 0.02 | 0.657 | Si 82% |
| 162 | 14.32 to 14.48 | 0.16 | 0.03 | 0.655 | Si 82% |
| 163 | 14.71 to 14.78 | 0.23 | 0.01 | 0.642 | Si 86% |
| 164 | 14.75 to 14.85 | 0.25 | 0.01 | 0.639 | Si 86% |
| 165 | 14.78 to 15.09 | 0.25 | 0.01 | 0.634 | Si 85% |
| 166 | 14.87 to 15.13 | 0.25 | 0.01 | 0.632 | Si 84% |
| 167 | 14.96 to 15.25 | 0.22 | 0.01 | 0.628 | Si 87% |
| 168 | 15.11 to 15.27 | 0.22 | 0.01 | 0.625 | Si 87% |

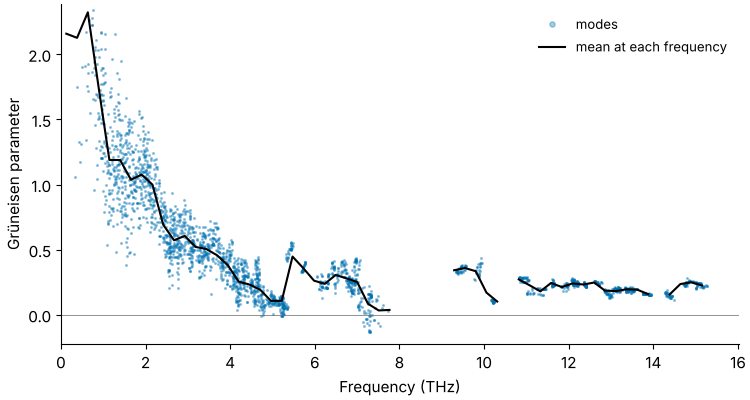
The volume Grüneisen parameters of 2,500 modes of S35 picked at random from the mesh, of which 19 lie outside the plot. A positive one softens as the crystal swells. Modes with a negative one hold 0.7% of the heat capacity at 300 K.

#### Expansion to first order

Warming at a fixed cell builds up a thermal pressure, positive in compression, whose slope with temperature is Σ c·γᵢ/V over the modes, where c is a mode's heat capacity. Letting the cell yield turns that into α = S·Σ c·γ/V. At 300 K, Cv = 2.7229 k per atom and V = 26.032 Å³ per atom, so Cv/V = 1.4442 MPa/K.

| Direction | γ, weighted by heat capacity | Thermal pressure's slope (MPa/K) | α (10⁻⁶/K) |
| --- | --- | --- | --- |
| xx | 0.554 | 0.799 | 7.18 |
| yy | 0.515 | 0.743 | 15.31 |
| zz | 0.600 | 0.867 | 14.43 |
| yz | 0.032 | 0.046 | 5.09 |
| xz | 0.032 | 0.047 | −0.28 |
| xy | 0.075 | 0.109 | 12.85 |

The first three add up to a volume coefficient of 36.9×10⁻⁶/K, and the shears are engineering strains. The tensor's principal values are 3.5, 13.7, 19.7×10⁻⁶/K. Zero-point motion alone swells the static cell by 0.30% in volume. The heat capacity at constant pressure adds T·V·α·C·α, which is 0.0177 k per atom at 300 K.

| T (K) | γ = αBV/Cv | α along a (10⁻⁶/K) | along b | along c | α volume | Volume over the static one (%) | Cp (J/(K mol of atoms)) |
| --- | --- | --- | --- | --- | --- | --- | --- |
| 30 | 1.098 | 2.36 | 7.09 | 5.33 | 16.25 | 0.322 | 4.756 |
| 40 | 0.961 | 3.17 | 8.67 | 7.07 | 20.58 | 0.341 | 6.889 |
| 50 | 0.866 | 3.77 | 9.72 | 8.38 | 23.70 | 0.363 | 8.799 |
| 75 | 0.732 | 4.73 | 11.20 | 10.43 | 28.45 | 0.429 | 12.513 |
| 100 | 0.662 | 5.34 | 11.92 | 11.57 | 31.08 | 0.503 | 15.123 |
| 125 | 0.619 | 5.81 | 12.33 | 12.29 | 32.77 | 0.583 | 17.070 |
| 150 | 0.590 | 6.18 | 12.60 | 12.78 | 33.95 | 0.667 | 18.569 |
| 200 | 0.554 | 6.70 | 12.91 | 13.42 | 35.47 | 0.841 | 20.649 |
| 250 | 0.535 | 7.03 | 13.09 | 13.79 | 36.36 | 1.020 | 21.946 |
| 300 | 0.524 | 7.24 | 13.20 | 14.02 | 36.92 | 1.204 | 22.787 |
| 350 | 0.517 | 7.38 | 13.27 | 14.17 | 37.28 | 1.389 | 23.357 |
| 400 | 0.512 | 7.48 | 13.32 | 14.28 | 37.53 | 1.576 | 23.761 |
| 450 | 0.509 | 7.55 | 13.35 | 14.35 | 37.71 | 1.764 | 24.058 |
| 500 | 0.506 | 7.60 | 13.37 | 14.41 | 37.84 | 1.953 | 24.285 |
| 600 | 0.503 | 7.67 | 13.41 | 14.48 | 38.02 | 2.333 | 24.607 |
| 700 | 0.501 | 7.71 | 13.43 | 14.53 | 38.13 | 2.714 | 24.828 |
| 800 | 0.500 | 7.74 | 13.44 | 14.56 | 38.20 | 3.095 | 24.992 |
| 900 | 0.499 | 7.76 | 13.45 | 14.58 | 38.25 | 3.478 | 25.121 |
| 1000 | 0.498 | 7.77 | 13.46 | 14.59 | 38.29 | 3.860 | 25.230 |

Under 30 K the mesh is too coarse for the few modes that count.

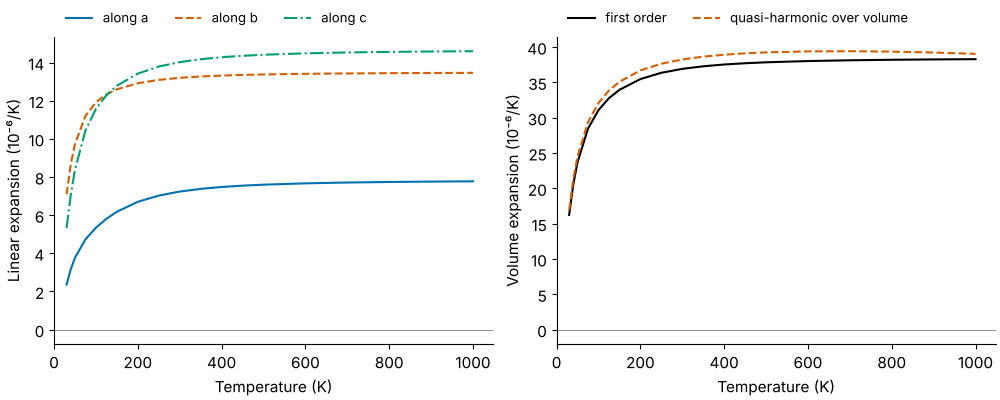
The coefficients of thermal expansion of S35, along the conventional cell's axes to first order (left) and of its volume (right). The quasi-harmonic curve ends where its least free energy leaves the volumes in the fit, or at 1,000 K.

#### The quasi-harmonic approximation over volume

At each of these volumes the cell's shape and the atoms were relaxed in the static potential, and the phonons were calculated again. Energies are in meV per atom, the static one being measured from the static minimum.

| Change (%) | Volume (Å³/atom) | Static energy | Static pressure (GPa) | Lowest mode (THz) | Mean (THz) | Phonons' free energy at 0 K | 300 K | 600 K | 900 K | In the fit |
| --- | --- | --- | --- | --- | --- | --- | --- | --- | --- | --- |
| −3.5 | 25.121 | 2.27 | 0.843 | 0.16 | 5.816 | 36.08 | −23.45 | −160.61 | −337.02 | yes |
| −2.0 | 25.511 | 0.71 | 0.449 | 0.15 | 5.786 | 35.89 | −24.15 | −161.96 | −339.02 | yes |
| −1.0 | 25.772 | 0.17 | 0.215 | 0.14 | 5.768 | 35.78 | −24.58 | −162.78 | −340.25 | yes |
| 0.0 | 26.032 | 0.00 | 0.000 | 0.14 | 5.751 | 35.68 | −25.00 | −163.60 | −341.47 | yes |
| 1.0 | 26.292 | 0.16 | −0.195 | 0.13 | 5.736 | 35.58 | −25.39 | −164.36 | −342.60 | yes |
| 2.0 | 26.553 | 0.62 | −0.371 | 0.13 | 5.721 | 35.49 | −25.77 | −165.09 | −343.69 | yes |
| 3.5 | 26.943 | 1.82 | −0.601 | 0.11 | 5.701 | 35.37 | −26.29 | −166.10 | −345.19 | yes |
| 5.0 | 27.334 | 3.52 | −0.792 | 0.11 | 5.684 | 35.26 | −26.80 | −167.10 | −346.70 | yes |
| 7.0 | 27.854 | 6.44 | −0.994 | 0.09 | 5.661 | 35.12 | −27.55 | −168.57 | −348.88 | yes |
| 9.5 | 28.505 | 10.86 | −1.169 | 0.07 | 5.645 | 35.02 | −28.04 | −169.53 | −350.32 | yes |

The static energy is fitted by a third-order Birch–Murnaghan curve, which gives the calculated pressures within 0.02 GPa, and the phonons' free energy by a parabola, which misses it at 300 K by at most 0.116 meV per atom. Their sum F is least at the equilibrium volume. There B = V·∂²F/∂V², α = (∂s/∂V)/B with s the entropy, and Cp = Cv + T·V·B·α².

| T (K) | Volume (Å³/atom) | B (GPa) | α volume (10⁻⁶/K) | The same to first order | Cp (J/(K mol of atoms)) |
| --- | --- | --- | --- | --- | --- |
| 0 | 26.1065 | 20.3 | 0.0 | 0.0 | 0.000 |
| 50 | 26.1235 | 20.2 | 24.5 | 23.7 | 8.813 |
| 75 | 26.1412 | 20.1 | 29.4 | 28.5 | 12.524 |
| 100 | 26.1615 | 20.0 | 32.1 | 31.1 | 15.133 |
| 125 | 26.1835 | 19.9 | 33.8 | 32.8 | 17.079 |
| 150 | 26.2055 | 19.8 | 35.1 | 34.0 | 18.577 |
| 200 | 26.2529 | 19.6 | 36.7 | 35.5 | 20.654 |
| 250 | 26.3020 | 19.4 | 37.6 | 36.4 | 21.947 |
| 300 | 26.3519 | 19.2 | 38.2 | 36.9 | 22.784 |
| 350 | 26.4026 | 19.1 | 38.6 | 37.3 | 23.350 |
| 400 | 26.4534 | 18.9 | 38.9 | 37.5 | 23.749 |
| 450 | 26.5059 | 18.7 | 39.1 | 37.7 | 24.042 |
| 500 | 26.5575 | 18.5 | 39.2 | 37.8 | 24.263 |
| 600 | 26.6624 | 18.2 | 39.4 | 38.0 | 24.574 |
| 700 | 26.7673 | 17.9 | 39.4 | 38.1 | 24.781 |
| 800 | 26.8730 | 17.6 | 39.4 | 38.2 | 24.930 |
| 900 | 26.9788 | 17.3 | 39.2 | 38.3 | 25.043 |
| 1000 | 27.0846 | 17.1 | 39.0 | 38.3 | 25.132 |

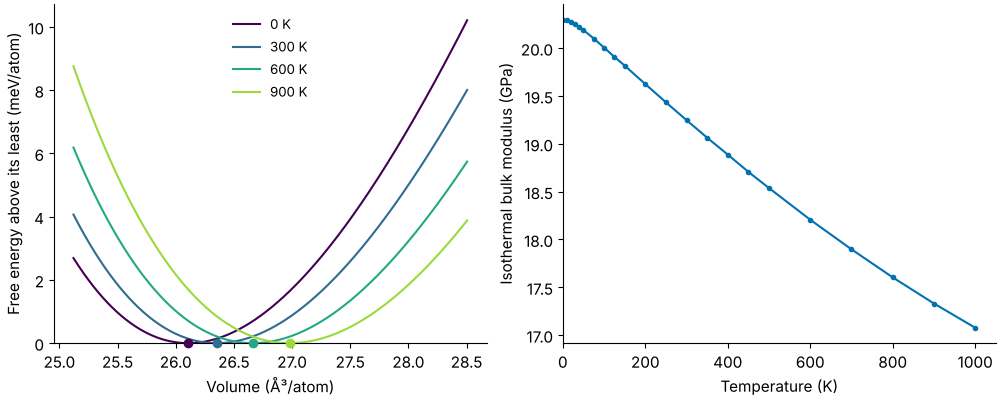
The fitted quasi-harmonic free energy of S35 against volume, each curve measured from its own lowest value, with a dot on each minimum that lies inside the range (left). The bulk modulus is the curvature at the minimum (right).

#### Error bars

The first-order calculation was repeated with a supercell of 784 atoms, a mesh of 10×4×4 and strains of ±1.0%. Its lowest mode is 0.16 THz. At 300 K the two runs give the following.

| Run | α along a (10⁻⁶/K) | along b | along c | α volume | γ = αBV/Cv | Static B (GPa) | Cp (J/(K mol of atoms)) | Entropy (J/(K mol of atoms)) |
| --- | --- | --- | --- | --- | --- | --- | --- | --- |
| Main | 7.24 | 13.20 | 14.02 | 36.92 | 0.52 | 20.50 | 22.79 | 35.54 |
| Repeated | 7.93 | 14.38 | 13.84 | 37.71 | 0.54 | 20.51 | 22.79 | 35.55 |

The fit over volume was repeated without an outer volume.

| Fit | B (GPa) | α volume (10⁻⁶/K) |
| --- | --- | --- |
| All volumes | 19.25 | 38.25 |
| Without the smallest | 19.38 | 38.06 |
| Without the largest | 18.89 | 39.13 |

| Value | Source | Arithmetic | Change |
| --- | --- | --- | --- |
| Volume expansion, first order (10⁻⁶/K) | supercell, mesh and strain | 37.71 − 36.92 | 0.79 |
| Volume expansion, first order (10⁻⁶/K) | the two theories | 38.25 − 36.92 | 1.33 |
| Volume expansion, quasi-harmonic over volume (10⁻⁶/K) | the two theories | 36.92 − 38.25 | −1.33 |
| Volume expansion, quasi-harmonic over volume (10⁻⁶/K) | the fit's range | 39.13 − 38.25 | 0.88 |
| Grüneisen parameter, αBV/Cv | supercell, mesh and strain | 0.54 − 0.52 | 0.02 |
| Grüneisen parameter, αBV/Cv | the two theories | 1.33 × 0.0142, which is BV/Cv in 10⁶ K | 0.02 |
| Cp (J/(K mol of atoms)) | supercell, mesh and strain | 22.79 − 22.79 | 0.00 |
| Cp (J/(K mol of atoms)) | the expansion's bar | 2 × 1.55/36.92 × 0.15, which is Cp − Cv | 0.01 |
| Vibrational entropy (J/(K mol of atoms)) | supercell, mesh and strain | 35.55 − 35.54 | 0.01 |
| Static bulk modulus (GPa) | supercell, mesh and strain | 20.51 − 20.50 | 0.01 |
| Bulk modulus, quasi-harmonic over volume (GPa) | the fit's range | 18.89 − 19.25 | −0.36 |

A value's bar is the root of the sum of the squares of its changes, and at least one in the last place that is printed.

### The polymorph's values

| At 300 K | Value | Error bar | The bar covers |
| --- | --- | --- | --- |
| Volume expansion, first order (10⁻⁶/K) | 36.9 | ±1.5 | supercell, mesh and strain; the two theories |
| Volume expansion, quasi-harmonic over volume (10⁻⁶/K) | 38.2 | ±1.6 | the two theories; the fit's range |
| Grüneisen parameter, αBV/Cv | 0.52 | ±0.03 | supercell, mesh and strain; the two theories |
| Cp (J/(K mol of atoms)) | 22.79 | ±0.01 | supercell, mesh and strain; the expansion's bar |
| Vibrational entropy (J/(K mol of atoms)) | 35.54 | ±0.01 | supercell, mesh and strain |
| Static bulk modulus (GPa) | 20.5 | ±0.1 | supercell, mesh and strain |
| Bulk modulus, quasi-harmonic over volume (GPa) | 19.2 | ±0.4 | the fit's range |
| Cp (J/(g K)) | 0.304 | ±0.001 | supercell, mesh and strain; the expansion's bar |
| Debye temperature of the hot limit, from the mean square frequency (K) | 441 | not calculated | nothing |

The linear expansion of S35 at 300 K, to first order and in 10⁻⁶/K, is:

| Run | Along a | Along b | Along c | Least principal value | Middle | Greatest |
| --- | --- | --- | --- | --- | --- | --- |
| Main | 7.2 | 13.2 | 14.0 | 3.5 | 13.7 | 19.7 |
| Repeated with other settings | 7.9 | 14.4 | 13.8 | 6.3 | 13.5 | 17.9 |

As a test, six supercells were drawn from the harmonic phonons' own distribution of displacements, with zero-point motion. This is the rms force that the harmonic constants miss in them, as a share of the whole, at the first of 100, 300 and 600 K where it passes 40%. The test's supercell is smaller than the phonons', and has harmonic constants of its own. A large share need not shift an element's mean frequency much.

| T (K) | All atoms of S35 | Si | Ti | Se | Pb |
| --- | --- | --- | --- | --- | --- |
| 600 | 30% | 27% | 36% | 30% | 45% |

No bar covers anharmonicity beyond the quasi-harmonic level or the functional's error. For Pb in S35 45% of the rms force isn't harmonic at 600 K, so that element's motion is rough from there. No separate long-range electric term is added to the phonons, so the splitting of longitudinal from transverse optical modes is missing at Γ and rough near it. Values above room temperature assume that the phase survives.

## Thermal conductivity of the lattice of polymorph S35

The phonons here are calculated in the learned interatomic potential that was used for the structure search.

Phonons carry heat in two ways. Each mode travels as a particle until it is scattered, which gives κ = Σ c·v·v·τ/V from its heat capacity c, group velocity v and lifetime τ. Where branches lie closer together than their widths, heat also passes between them like a wave. That second part, the coherence, comes from the terms of the Green–Kubo formula that join two different branches at one wave vector, each weighted by a Lorentzian of their difference in frequency with the sum of their widths. It is negligible in simple crystals, but its share grows with temperature, and it can dominate in large or soft cells. Both need the modes' widths, and so the cubic part of the energy.

### Polymorph S35

The structure (56 atoms in the primitive cell) is at rest in the potential, and its harmonic constants come from a supercell of 1680 atoms.

#### How anharmonic it is

Six supercells were drawn at each temperature from the harmonic phonons' own distribution of displacements, with zero-point motion and without modes under 0.3 THz. The measure is the rms of the force that the harmonic constants miss, over the rms of the whole force. The test's supercell is smaller than the phonons', and has harmonic constants of its own. Perturbation theory is taken here to be rough where that passes 0.4.

| T (K) | All atoms | Si | Ti | Se | Pb |
| --- | --- | --- | --- | --- | --- |
| 100 | 0.149 | 0.142 | 0.161 | 0.153 | 0.192 |
| 300 | 0.225 | 0.202 | 0.295 | 0.225 | 0.303 |
| 600 | 0.301 | 0.272 | 0.363 | 0.296 | 0.446 |

#### Third-order force constants

Each atom of the primitive cell was moved by ±0.03 Å along each axis, together with each atom within 6.42 Å of it, in a supercell of 168 atoms. That took 85,752 supercells. From the force F on a third atom, Φ = −[F(+,+) − F(+,−) − F(−,+) + F(−,−)]/(4h²), where h is the step. The constants were kept for the 48,210 ordered sets of three atoms, the first in the primitive cell, that all lie within that range of one another. They should not depend on the order of the three, and averaging over the orders changed them by 1.02%. They should also sum to zero over any one atom, since moving the whole crystal costs nothing. The cut-off breaks that rule slightly, and restoring it changed them by 1.03%.

#### Widths

A mode decays into two others, or merges with one, at a rate given by the golden rule, and its width is that rate over 2π. The sum runs over a mesh of 72 wave vectors, of which 37 are distinct, with tetrahedra for the conservation of energy. Natural isotopes add a width that doesn't depend on temperature. Widths here are full widths in THz, and a lifetime is τ = 1/(2π × width). These are the optical modes at Γ. The rule fails for a mode that is wider than its frequency, and overstates the isotopes' width in a flat branch. No separate long-range electric term is added to the phonons, so the splitting of longitudinal from transverse optical modes is missing at Γ and rough near it.

| Mode | THz | Width at 100 K | 300 K | 600 K | From isotopes | Lifetime at 300 K (ps) |
| --- | --- | --- | --- | --- | --- | --- |
| 4 | 0.41 | 0.0045 | 0.0141 | 0.0284 | 0.0000 | 11.3 |
| 5 | 0.73 | 0.0049 | 0.0159 | 0.0320 | 0.0001 | 10.00 |
| 6 | 0.73 | 0.0043 | 0.0141 | 0.0284 | 0.0001 | 11.3 |
| 7 | 0.81 | 0.0061 | 0.0195 | 0.0392 | 0.0000 | 8.17 |
| 8 | 0.90 | 0.0066 | 0.0217 | 0.0439 | 0.0000 | 7.31 |
| 9 | 0.92 | 0.0065 | 0.0209 | 0.0421 | 0.0000 | 7.61 |
| 10 | 0.94 | 0.0070 | 0.0228 | 0.0460 | 0.0000 | 6.98 |
| 11 | 0.95 | 0.0074 | 0.0241 | 0.0487 | 0.0001 | 6.59 |
| 12 | 1.04 | 0.0070 | 0.0229 | 0.0463 | 0.0001 | 6.91 |
| 13 | 1.17 | 0.0062 | 0.0206 | 0.0417 | 0.0002 | 7.67 |
| 14 | 1.21 | 0.0081 | 0.0262 | 0.0528 | 0.0001 | 6.05 |
| 15 | 1.24 | 0.0120 | 0.0395 | 0.0798 | 0.0001 | 4.02 |
| 16 | 1.31 | 0.0099 | 0.0330 | 0.0667 | 0.0003 | 4.79 |
| 17 | 1.33 | 0.0080 | 0.0258 | 0.0522 | 0.0002 | 6.12 |
| 18 | 1.38 | 0.0071 | 0.0232 | 0.0470 | 0.0006 | 6.69 |
| 19 | 1.52 | 0.0120 | 0.0396 | 0.0801 | 0.0005 | 3.97 |
| 20 | 1.52 | 0.0105 | 0.0335 | 0.0675 | 0.0009 | 4.63 |
| 21 | 1.55 | 0.0079 | 0.0258 | 0.0522 | 0.0010 | 5.93 |
| 22 | 1.61 | 0.0088 | 0.0286 | 0.0578 | 0.0005 | 5.46 |
| 23 | 1.62 | 0.0078 | 0.0262 | 0.0531 | 0.0003 | 6.01 |
| 24 | 1.66 | 0.0087 | 0.0282 | 0.0570 | 0.0004 | 5.56 |
| 25 | 1.67 | 0.0112 | 0.0359 | 0.0724 | 0.0007 | 4.35 |
| 26 | 1.69 | 0.0109 | 0.0352 | 0.0710 | 0.0004 | 4.47 |
| 27 | 1.73 | 0.0071 | 0.0236 | 0.0478 | 0.0005 | 6.61 |
| 28 | 1.79 | 0.0113 | 0.0361 | 0.0728 | 0.0006 | 4.34 |
| 29 | 1.82 | 0.0150 | 0.0487 | 0.0984 | 0.0006 | 3.23 |
| 30 | 1.83 | 0.0120 | 0.0392 | 0.0793 | 0.0008 | 3.98 |
| 31 | 1.90 | 0.0081 | 0.0264 | 0.0533 | 0.0009 | 5.84 |
| 32 | 1.93 | 0.0241 | 0.0749 | 0.1505 | 0.0009 | 2.10 |
| 33 | 1.95 | 0.0130 | 0.0426 | 0.0862 | 0.0009 | 3.66 |
| 34 | 1.99 | 0.0146 | 0.0480 | 0.0972 | 0.0017 | 3.20 |
| 35 | 2.06 | 0.0101 | 0.0340 | 0.0689 | 0.0016 | 4.47 |
| 36 | 2.07 | 0.0132 | 0.0423 | 0.0853 | 0.0018 | 3.61 |
| 37 | 2.16 | 0.0182 | 0.0579 | 0.1166 | 0.0013 | 2.69 |
| 38 | 2.17 | 0.0187 | 0.0629 | 0.1276 | 0.0006 | 2.50 |
| 39 | 2.23 | 0.0146 | 0.0481 | 0.0973 | 0.0018 | 3.19 |
| 40 | 2.24 | 0.0147 | 0.0481 | 0.0973 | 0.0013 | 3.22 |
| 41 | 2.25 | 0.0137 | 0.0456 | 0.0925 | 0.0006 | 3.44 |
| 42 | 2.32 | 0.0163 | 0.0540 | 0.1092 | 0.0010 | 2.90 |
| 43 | 2.41 | 0.0107 | 0.0354 | 0.0718 | 0.0020 | 4.25 |
| 44 | 2.43 | 0.0116 | 0.0382 | 0.0776 | 0.0039 | 3.77 |
| 45 | 2.56 | 0.0145 | 0.0478 | 0.0968 | 0.0015 | 3.23 |
| 46 | 2.63 | 0.0169 | 0.0555 | 0.1123 | 0.0026 | 2.74 |
| 47 | 2.63 | 0.0130 | 0.0435 | 0.0881 | 0.0023 | 3.47 |
| 48 | 2.70 | 0.0143 | 0.0468 | 0.0947 | 0.0006 | 3.36 |
| 49 | 2.76 | 0.0189 | 0.0616 | 0.1248 | 0.0042 | 2.42 |
| 50 | 2.80 | 0.0223 | 0.0708 | 0.1426 | 0.0018 | 2.19 |
| 51 | 2.86 | 0.0274 | 0.0890 | 0.1800 | 0.0028 | 1.73 |
| 52 | 2.89 | 0.0195 | 0.0624 | 0.1259 | 0.0029 | 2.44 |
| 53 | 2.92 | 0.0190 | 0.0663 | 0.1355 | 0.0029 | 2.30 |
| 54 | 2.95 | 0.0179 | 0.0618 | 0.1260 | 0.0034 | 2.44 |
| 55 | 3.04 | 0.0223 | 0.0710 | 0.1430 | 0.0039 | 2.13 |
| 56 | 3.04 | 0.0237 | 0.0750 | 0.1511 | 0.0018 | 2.07 |
| 57 | 3.08 | 0.0178 | 0.0586 | 0.1185 | 0.0031 | 2.58 |
| 58 | 3.18 | 0.0293 | 0.0905 | 0.1817 | 0.0005 | 1.75 |
| 59 | 3.25 | 0.0238 | 0.0827 | 0.1689 | 0.0031 | 1.85 |
| 60 | 3.28 | 0.0227 | 0.0751 | 0.1523 | 0.0043 | 2.01 |
| 61 | 3.31 | 0.0302 | 0.0961 | 0.1937 | 0.0030 | 1.61 |
| 62 | 3.32 | 0.0272 | 0.0874 | 0.1764 | 0.0042 | 1.74 |
| 63 | 3.36 | 0.0242 | 0.0784 | 0.1583 | 0.0028 | 1.96 |
| 64 | 3.42 | 0.0356 | 0.1122 | 0.2259 | 0.0036 | 1.37 |
| 65 | 3.47 | 0.0274 | 0.0961 | 0.1962 | 0.0051 | 1.57 |
| 66 | 3.49 | 0.0292 | 0.1002 | 0.2041 | 0.0019 | 1.56 |
| 67 | 3.58 | 0.0188 | 0.0634 | 0.1289 | 0.0037 | 2.37 |
| 68 | 3.68 | 0.0220 | 0.0750 | 0.1530 | 0.0021 | 2.06 |
| 69 | 3.71 | 0.0235 | 0.0801 | 0.1631 | 0.0076 | 1.82 |
| 70 | 3.74 | 0.0310 | 0.1158 | 0.2390 | 0.0016 | 1.36 |
| 71 | 3.79 | 0.0146 | 0.0477 | 0.0968 | 0.0025 | 3.17 |
| 72 | 3.82 | 0.0194 | 0.0598 | 0.1203 | 0.0183 | 2.04 |
| 73 | 3.93 | 0.0170 | 0.0556 | 0.1129 | 0.0044 | 2.65 |
| 74 | 3.94 | 0.0196 | 0.0640 | 0.1298 | 0.0022 | 2.40 |
| 75 | 3.99 | 0.0207 | 0.0691 | 0.1402 | 0.0090 | 2.04 |
| 76 | 4.06 | 0.0234 | 0.0776 | 0.1575 | 0.0023 | 1.99 |
| 77 | 4.07 | 0.0382 | 0.1167 | 0.2345 | 0.0102 | 1.25 |
| 78 | 4.08 | 0.0333 | 0.1030 | 0.2073 | 0.0197 | 1.30 |
| 79 | 4.15 | 0.0308 | 0.0966 | 0.1947 | 0.0140 | 1.44 |
| 80 | 4.19 | 0.0440 | 0.1347 | 0.2703 | 0.0014 | 1.17 |
| 81 | 4.20 | 0.0325 | 0.0997 | 0.2003 | 0.0071 | 1.49 |
| 82 | 4.22 | 0.0224 | 0.0683 | 0.1372 | 0.0050 | 2.17 |
| 83 | 4.23 | 0.0360 | 0.1102 | 0.2212 | 0.0066 | 1.36 |
| 84 | 4.31 | 0.0171 | 0.0533 | 0.1075 | 0.0052 | 2.72 |
| 85 | 4.41 | 0.0203 | 0.0631 | 0.1272 | 0.0063 | 2.29 |
| 86 | 4.42 | 0.0224 | 0.0698 | 0.1406 | 0.0061 | 2.10 |
| 87 | 4.46 | 0.0242 | 0.0736 | 0.1477 | 0.0033 | 2.07 |
| 88 | 4.49 | 0.0272 | 0.0829 | 0.1664 | 0.0044 | 1.82 |
| 89 | 4.60 | 0.0349 | 0.1096 | 0.2206 | 0.0230 | 1.20 |
| 90 | 4.60 | 0.0369 | 0.1141 | 0.2294 | 0.0111 | 1.27 |
| 91 | 4.68 | 0.0323 | 0.0969 | 0.1943 | 0.0231 | 1.33 |
| 92 | 4.72 | 0.0259 | 0.0797 | 0.1603 | 0.0274 | 1.49 |
| 93 | 4.80 | 0.0249 | 0.0734 | 0.1471 | 0.0165 | 1.77 |
| 94 | 4.81 | 0.0212 | 0.0648 | 0.1306 | 0.0006 | 2.43 |
| 95 | 4.93 | 0.0335 | 0.1007 | 0.2022 | 0.0124 | 1.41 |
| 96 | 4.95 | 0.0391 | 0.1179 | 0.2368 | 0.0111 | 1.23 |
| 97 | 5.05 | 0.0261 | 0.0797 | 0.1606 | 0.0160 | 1.66 |
| 98 | 5.07 | 0.0270 | 0.0809 | 0.1626 | 0.0039 | 1.88 |
| 99 | 5.21 | 0.0241 | 0.0714 | 0.1432 | 0.0130 | 1.89 |
| 100 | 5.23 | 0.0233 | 0.0688 | 0.1378 | 0.0163 | 1.87 |
| 101 | 5.24 | 0.0145 | 0.0441 | 0.0887 | 0.0392 | 1.91 |
| 102 | 5.24 | 0.0177 | 0.0536 | 0.1078 | 0.0113 | 2.45 |
| 103 | 5.35 | 0.0107 | 0.0356 | 0.0729 | 0.0113 | 3.39 |
| 104 | 5.37 | 0.0118 | 0.0372 | 0.0755 | 0.0003 | 4.25 |
| 105 | 5.42 | 0.0440 | 0.1378 | 0.2779 | 0.0156 | 1.04 |
| 106 | 5.43 | 0.0473 | 0.1494 | 0.3018 | 0.0126 | 0.982 |
| 107 | 5.71 | 0.0406 | 0.1296 | 0.2624 | 0.0931 | 0.714 |
| 108 | 5.77 | 0.0407 | 0.1220 | 0.2448 | 0.0001 | 1.30 |
| 109 | 6.08 | 0.0542 | 0.1743 | 0.3535 | 0.0024 | 0.901 |
| 110 | 6.12 | 0.0597 | 0.1974 | 0.4016 | 0.0074 | 0.777 |
| 111 | 6.13 | 0.0288 | 0.0999 | 0.2048 | 0.0130 | 1.41 |
| 112 | 6.13 | 0.0327 | 0.1110 | 0.2270 | 0.0132 | 1.28 |
| 113 | 6.35 | 0.0597 | 0.1776 | 0.3568 | 0.0051 | 0.871 |
| 114 | 6.38 | 0.0677 | 0.2038 | 0.4102 | 0.0092 | 0.747 |
| 115 | 6.67 | 0.0616 | 0.1801 | 0.3612 | 0.0100 | 0.837 |
| 116 | 6.70 | 0.0302 | 0.1011 | 0.2073 | 0.0046 | 1.51 |
| 117 | 6.75 | 0.0455 | 0.1356 | 0.2727 | 0.0109 | 1.09 |
| 118 | 6.78 | 0.0213 | 0.0726 | 0.1491 | 0.0157 | 1.80 |
| 119 | 6.82 | 0.0233 | 0.0726 | 0.1475 | 0.0023 | 2.12 |
| 120 | 6.83 | 0.0228 | 0.0707 | 0.1434 | 0.0036 | 2.14 |
| 121 | 6.93 | 0.0199 | 0.0705 | 0.1457 | 0.0407 | 1.43 |
| 122 | 6.96 | 0.0184 | 0.0691 | 0.1437 | 0.0499 | 1.34 |
| 123 | 7.02 | 0.0641 | 0.1800 | 0.3589 | 0.0207 | 0.793 |
| 124 | 7.06 | 0.0875 | 0.2395 | 0.4754 | 0.0313 | 0.588 |
| 125 | 7.33 | 0.0160 | 0.0614 | 0.1275 | 0.0801 | 1.13 |
| 126 | 7.34 | 0.0164 | 0.0621 | 0.1286 | 0.0794 | 1.12 |
| 127 | 7.44 | 0.0865 | 0.2423 | 0.4831 | 0.0081 | 0.635 |
| 128 | 7.59 | 0.1130 | 0.3064 | 0.6074 | 0.0044 | 0.512 |
| 129 | 9.35 | 0.1218 | 0.2938 | 0.5732 | 0.0566 | 0.454 |
| 130 | 9.35 | 0.1220 | 0.2932 | 0.5717 | 0.0601 | 0.450 |
| 131 | 9.85 | 0.1605 | 0.3710 | 0.7193 | 0.1147 | 0.328 |
| 132 | 9.89 | 0.1514 | 0.3497 | 0.6778 | 0.1838 | 0.298 |
| 133 | 10.17 | 0.0859 | 0.2384 | 0.4757 | 0.0000 | 0.668 |
| 134 | 10.17 | 0.0717 | 0.1963 | 0.3910 | 0.0605 | 0.620 |
| 135 | 10.81 | 0.0345 | 0.1076 | 0.2184 | 0.0002 | 1.48 |
| 136 | 10.84 | 0.0362 | 0.1050 | 0.2111 | 0.0386 | 1.11 |
| 137 | 11.01 | 0.0395 | 0.1148 | 0.2309 | 0.0661 | 0.880 |
| 138 | 11.02 | 0.0490 | 0.1351 | 0.2697 | 0.0391 | 0.914 |
| 139 | 11.60 | 0.0380 | 0.0994 | 0.1967 | 0.0000 | 1.60 |
| 140 | 11.65 | 0.0462 | 0.1175 | 0.2314 | 0.0767 | 0.819 |
| 141 | 11.94 | 0.0379 | 0.0945 | 0.1853 | 0.0495 | 1.11 |
| 142 | 11.97 | 0.0458 | 0.1116 | 0.2180 | 0.0839 | 0.814 |
| 143 | 12.05 | 0.0428 | 0.1045 | 0.2047 | 0.0000 | 1.52 |
| 144 | 12.13 | 0.0453 | 0.1069 | 0.2080 | 0.1604 | 0.595 |
| 145 | 12.19 | 0.0465 | 0.1210 | 0.2386 | 0.3264 | 0.356 |
| 146 | 12.22 | 0.0322 | 0.0908 | 0.1809 | 0.1712 | 0.608 |
| 147 | 12.38 | 0.0300 | 0.0765 | 0.1505 | 0.2577 | 0.476 |
| 148 | 12.41 | 0.0245 | 0.0651 | 0.1287 | the rule fails | none |
| 149 | 12.61 | 0.0297 | 0.0775 | 0.1529 | 0.0323 | 1.45 |
| 150 | 12.63 | 0.0245 | 0.0650 | 0.1284 | 0.0441 | 1.46 |
| 151 | 12.81 | 0.0326 | 0.0847 | 0.1669 | 0.0000 | 1.88 |
| 152 | 12.83 | 0.0415 | 0.1071 | 0.2108 | 0.0092 | 1.37 |
| 153 | 13.05 | 0.0240 | 0.0615 | 0.1207 | 0.0190 | 1.98 |
| 154 | 13.12 | 0.0285 | 0.0695 | 0.1356 | 0.0711 | 1.13 |
| 155 | 13.34 | 0.0317 | 0.0819 | 0.1612 | 0.0617 | 1.11 |
| 156 | 13.38 | 0.0351 | 0.0847 | 0.1651 | 0.0289 | 1.40 |
| 157 | 13.43 | 0.0369 | 0.0850 | 0.1643 | 0.1060 | 0.833 |
| 158 | 13.44 | 0.0274 | 0.0702 | 0.1379 | 0.0446 | 1.39 |
| 159 | 13.75 | 0.0492 | 0.1144 | 0.2213 | 0.0614 | 0.905 |
| 160 | 13.76 | 0.0504 | 0.1194 | 0.2314 | 0.0831 | 0.786 |
| 161 | 14.40 | 0.0222 | 0.0507 | 0.0976 | 0.0492 | 1.59 |
| 162 | 14.49 | 0.0267 | 0.0611 | 0.1175 | 0.0000 | 2.61 |
| 163 | 14.71 | 0.0366 | 0.0817 | 0.1566 | 0.0436 | 1.27 |
| 164 | 14.75 | 0.0367 | 0.0827 | 0.1586 | 0.1180 | 0.793 |
| 165 | 14.78 | 0.0272 | 0.0629 | 0.1210 | 0.0363 | 1.60 |
| 166 | 14.87 | 0.0327 | 0.0752 | 0.1445 | 0.0208 | 1.66 |
| 167 | 14.96 | 0.0279 | 0.0616 | 0.1178 | 0.0212 | 1.92 |
| 168 | 15.12 | 0.0336 | 0.0712 | 0.1352 | 0.0625 | 1.19 |

Over the whole mesh at 300 K, with the branches numbered by frequency and the means weighted by heat capacity:

| Branch | Mean THz | Heat capacity (kJ/(m³ K)) | Mean speed (km/s) | Mean width (THz) | Particle conductivity (mW/(m K)) |
| --- | --- | --- | --- | --- | --- |
| 1 | 0.57 | 9.3 | 0.751 | 0.0159 | 54.5 |
| 2 | 0.65 | 9.3 | 0.741 | 0.0184 | 59.1 |
| 3 | 0.76 | 9.3 | 0.731 | 0.0197 | 26.7 |
| 4 | 0.81 | 9.5 | 0.766 | 0.0188 | 36.9 |
| 5 | 0.87 | 9.5 | 0.589 | 0.0198 | 15.7 |
| 6 | 0.93 | 9.5 | 0.574 | 0.0199 | 12.8 |
| 7 | 0.97 | 9.5 | 0.558 | 0.0206 | 14.1 |
| 8 | 1.02 | 9.4 | 0.459 | 0.0221 | 8.2 |
| 9 | 1.06 | 9.4 | 0.439 | 0.0232 | 6.3 |
| 10 | 1.10 | 9.4 | 0.486 | 0.0236 | 7.7 |
| 11 | 1.15 | 9.4 | 0.489 | 0.0229 | 6.9 |
| 12 | 1.21 | 9.4 | 0.453 | 0.0226 | 6.0 |
| 13 | 1.26 | 9.4 | 0.366 | 0.0249 | 3.7 |
| 14 | 1.30 | 9.4 | 0.428 | 0.0251 | 5.1 |
| 15 | 1.35 | 9.4 | 0.302 | 0.0294 | 1.9 |
| 16 | 1.39 | 9.4 | 0.312 | 0.0304 | 2.2 |
| 17 | 1.43 | 9.4 | 0.339 | 0.0281 | 2.6 |
| 18 | 1.47 | 9.4 | 0.300 | 0.0290 | 2.0 |
| 19 | 1.51 | 9.4 | 0.253 | 0.0305 | 1.5 |
| 20 | 1.54 | 9.4 | 0.207 | 0.0316 | 1.0 |
| 21 | 1.58 | 9.4 | 0.258 | 0.0297 | 1.5 |
| 22 | 1.64 | 9.4 | 0.284 | 0.0318 | 1.6 |
| 23 | 1.69 | 9.4 | 0.246 | 0.0328 | 1.3 |
| 24 | 1.72 | 9.4 | 0.339 | 0.0338 | 2.3 |
| 25 | 1.77 | 9.4 | 0.354 | 0.0345 | 2.3 |
| 26 | 1.82 | 9.4 | 0.331 | 0.0386 | 1.8 |
| 27 | 1.85 | 9.4 | 0.319 | 0.0375 | 1.8 |
| 28 | 1.88 | 9.4 | 0.302 | 0.0385 | 1.6 |
| 29 | 1.91 | 9.4 | 0.287 | 0.0417 | 1.3 |
| 30 | 1.94 | 9.4 | 0.337 | 0.0406 | 1.8 |
| 31 | 1.98 | 9.4 | 0.313 | 0.0409 | 1.6 |
| 32 | 2.01 | 9.4 | 0.294 | 0.0416 | 1.4 |
| 33 | 2.04 | 9.4 | 0.299 | 0.0414 | 1.3 |
| 34 | 2.08 | 9.4 | 0.368 | 0.0445 | 2.0 |
| 35 | 2.12 | 9.4 | 0.291 | 0.0418 | 1.4 |
| 36 | 2.17 | 9.4 | 0.308 | 0.0427 | 1.5 |
| 37 | 2.23 | 9.4 | 0.410 | 0.0413 | 3.2 |
| 38 | 2.27 | 9.4 | 0.397 | 0.0452 | 2.8 |
| 39 | 2.33 | 9.4 | 0.349 | 0.0614 | 1.6 |
| 40 | 2.36 | 9.4 | 0.432 | 0.0620 | 2.1 |
| 41 | 2.40 | 9.4 | 0.362 | 0.0631 | 1.4 |
| 42 | 2.44 | 9.4 | 0.287 | 0.0584 | 1.1 |
| 43 | 2.49 | 9.3 | 0.310 | 0.0553 | 1.1 |
| 44 | 2.51 | 9.3 | 0.306 | 0.0555 | 1.2 |
| 45 | 2.59 | 9.3 | 0.213 | 0.0660 | 0.5 |
| 46 | 2.61 | 9.3 | 0.331 | 0.0684 | 1.3 |
| 47 | 2.66 | 9.3 | 0.347 | 0.0647 | 1.3 |
| 48 | 2.70 | 9.3 | 0.292 | 0.0659 | 0.9 |
| 49 | 2.75 | 9.3 | 0.301 | 0.0686 | 1.1 |
| 50 | 2.79 | 9.3 | 0.304 | 0.0722 | 0.9 |
| 51 | 2.84 | 9.3 | 0.291 | 0.0739 | 0.7 |
| 52 | 2.88 | 9.3 | 0.295 | 0.0649 | 0.9 |
| 53 | 2.95 | 9.3 | 0.334 | 0.0629 | 1.9 |
| 54 | 2.98 | 9.3 | 0.305 | 0.0612 | 1.4 |
| 55 | 3.05 | 9.3 | 0.302 | 0.0658 | 0.8 |
| 56 | 3.08 | 9.3 | 0.225 | 0.0666 | 0.5 |
| 57 | 3.14 | 9.3 | 0.326 | 0.0741 | 0.9 |
| 58 | 3.17 | 9.3 | 0.274 | 0.0773 | 0.6 |
| 59 | 3.25 | 9.3 | 0.246 | 0.0783 | 0.5 |
| 60 | 3.29 | 9.3 | 0.231 | 0.0805 | 0.4 |
| 61 | 3.33 | 9.3 | 0.207 | 0.0791 | 0.4 |
| 62 | 3.36 | 9.2 | 0.181 | 0.0753 | 0.3 |
| 63 | 3.39 | 9.2 | 0.198 | 0.0800 | 0.3 |
| 64 | 3.43 | 9.2 | 0.209 | 0.0849 | 0.3 |
| 65 | 3.48 | 9.2 | 0.263 | 0.0938 | 0.5 |
| 66 | 3.52 | 9.2 | 0.222 | 0.0934 | 0.4 |
| 67 | 3.58 | 9.2 | 0.227 | 0.0747 | 0.4 |
| 68 | 3.62 | 9.2 | 0.223 | 0.0792 | 0.4 |
| 69 | 3.69 | 9.2 | 0.304 | 0.0888 | 0.8 |
| 70 | 3.72 | 9.2 | 0.300 | 0.0882 | 0.7 |
| 71 | 3.79 | 9.2 | 0.156 | 0.0691 | 0.3 |
| 72 | 3.81 | 9.2 | 0.142 | 0.0739 | 0.2 |
| 73 | 3.87 | 9.2 | 0.248 | 0.0694 | 0.6 |
| 74 | 3.91 | 9.2 | 0.253 | 0.0740 | 0.6 |
| 75 | 3.96 | 9.2 | 0.276 | 0.0881 | 0.5 |
| 76 | 3.99 | 9.2 | 0.264 | 0.0913 | 0.5 |
| 77 | 4.07 | 9.1 | 0.200 | 0.1021 | 0.3 |
| 78 | 4.10 | 9.1 | 0.189 | 0.0997 | 0.2 |
| 79 | 4.15 | 9.1 | 0.163 | 0.1273 | 0.1 |
| 80 | 4.18 | 9.1 | 0.123 | 0.1317 | 0.1 |
| 81 | 4.21 | 9.1 | 0.156 | 0.1211 | 0.2 |
| 82 | 4.23 | 9.1 | 0.139 | 0.1135 | 0.1 |
| 83 | 4.27 | 9.1 | 0.203 | 0.0902 | 0.3 |
| 84 | 4.31 | 9.1 | 0.186 | 0.0777 | 0.3 |
| 85 | 4.36 | 9.1 | 0.243 | 0.0765 | 0.5 |
| 86 | 4.39 | 9.1 | 0.243 | 0.0753 | 0.5 |
| 87 | 4.46 | 9.1 | 0.136 | 0.0811 | 0.2 |
| 88 | 4.49 | 9.1 | 0.157 | 0.0850 | 0.2 |
| 89 | 4.57 | 9.1 | 0.227 | 0.1118 | 0.8 |
| 90 | 4.60 | 9.1 | 0.239 | 0.1179 | 0.6 |
| 91 | 4.65 | 9.0 | 0.224 | 0.1129 | 0.5 |
| 92 | 4.68 | 9.0 | 0.215 | 0.1049 | 0.3 |
| 93 | 4.71 | 9.0 | 0.240 | 0.0918 | 0.4 |
| 94 | 4.73 | 9.0 | 0.227 | 0.0907 | 0.3 |
| 95 | 4.84 | 9.0 | 0.419 | 0.0903 | 1.7 |
| 96 | 4.87 | 9.0 | 0.375 | 0.0896 | 1.4 |
| 97 | 4.97 | 9.0 | 0.247 | 0.0844 | 0.5 |
| 98 | 5.00 | 9.0 | 0.264 | 0.0834 | 0.6 |
| 99 | 5.09 | 9.0 | 0.285 | 0.0798 | 0.8 |
| 100 | 5.13 | 9.0 | 0.248 | 0.0876 | 0.5 |
| 101 | 5.18 | 8.9 | 0.229 | 0.0998 | 0.6 |
| 102 | 5.20 | 8.9 | 0.220 | 0.0927 | 0.5 |
| 103 | 5.27 | 8.9 | 0.180 | 0.0941 | 0.5 |
| 104 | 5.29 | 8.9 | 0.178 | 0.0899 | 0.4 |
| 105 | 5.38 | 8.9 | 0.165 | 0.1428 | 0.1 |
| 106 | 5.40 | 8.9 | 0.206 | 0.1285 | 0.2 |
| 107 | 5.71 | 8.8 | 0.087 | 0.1831 | 0.0 |
| 108 | 5.74 | 8.8 | 0.119 | 0.1649 | 0.1 |
| 109 | 6.13 | 8.7 | 0.421 | 0.1837 | 0.7 |
| 110 | 6.15 | 8.7 | 0.424 | 0.1698 | 0.7 |
| 111 | 6.28 | 8.7 | 0.632 | 0.1587 | 1.6 |
| 112 | 6.32 | 8.7 | 0.573 | 0.1677 | 1.2 |
| 113 | 6.45 | 8.7 | 0.341 | 0.1824 | 0.5 |
| 114 | 6.48 | 8.7 | 0.330 | 0.1812 | 0.4 |
| 115 | 6.65 | 8.6 | 0.412 | 0.1594 | 0.6 |
| 116 | 6.69 | 8.6 | 0.268 | 0.1474 | 0.3 |
| 117 | 6.76 | 8.6 | 0.191 | 0.1081 | 0.2 |
| 118 | 6.79 | 8.6 | 0.183 | 0.1083 | 0.2 |
| 119 | 6.86 | 8.6 | 0.163 | 0.1440 | 0.1 |
| 120 | 6.87 | 8.6 | 0.182 | 0.1342 | 0.1 |
| 121 | 6.93 | 8.6 | 0.143 | 0.1506 | 0.1 |
| 122 | 6.95 | 8.6 | 0.112 | 0.1498 | 0.0 |
| 123 | 7.04 | 8.5 | 0.394 | 0.1861 | 0.6 |
| 124 | 7.08 | 8.5 | 0.477 | 0.1940 | 0.9 |
| 125 | 7.25 | 8.5 | 0.183 | 0.2008 | 0.1 |
| 126 | 7.29 | 8.5 | 0.139 | 0.1607 | 0.1 |
| 127 | 7.33 | 8.5 | 0.410 | 0.1811 | 0.8 |
| 128 | 7.42 | 8.4 | 0.694 | 0.2430 | 1.5 |
| 129 | 9.42 | 7.9 | 0.194 | 0.3706 | 0.1 |
| 130 | 9.49 | 7.8 | 0.242 | 0.3859 | 0.1 |
| 131 | 9.81 | 7.7 | 0.131 | 0.4471 | 0.0 |
| 132 | 9.89 | 7.7 | 0.174 | 0.5108 | 0.0 |
| 133 | 10.20 | 7.6 | 0.062 | 0.4598 | 0.0 |
| 134 | 10.21 | 7.6 | 0.068 | 0.5805 | 0.0 |
| 135 | 10.92 | 7.4 | 0.234 | 0.1710 | 0.2 |
| 136 | 10.95 | 7.4 | 0.247 | 0.1816 | 0.2 |
| 137 | 11.21 | 7.3 | 0.449 | 0.1734 | 0.6 |
| 138 | 11.28 | 7.3 | 0.515 | 0.1686 | 0.9 |
| 139 | 11.62 | 7.2 | 0.124 | 0.1985 | 0.0 |
| 140 | 11.66 | 7.1 | 0.224 | 0.1945 | 0.3 |
| 141 | 11.88 | 7.1 | 0.206 | 0.1801 | 0.1 |
| 142 | 11.93 | 7.1 | 0.269 | 0.1730 | 0.2 |
| 143 | 12.09 | 7.0 | 0.127 | 0.2070 | 0.0 |
| 144 | 12.15 | 7.0 | 0.185 | 0.2008 | 0.1 |
| 145 | 12.20 | 7.0 | 0.073 | 0.3363 | 0.0 |
| 146 | 12.22 | 7.0 | 0.093 | 0.3258 | 0.0 |
| 147 | 12.37 | 6.9 | 0.078 | 0.3411 | 0.0 |
| 148 | 12.41 | 6.9 | 0.036 | the rule fails | 0.0 |
| 149 | 12.67 | 6.8 | 0.154 | 0.1285 | 0.1 |
| 150 | 12.72 | 6.8 | 0.216 | 0.1190 | 0.2 |
| 151 | 12.91 | 6.7 | 0.266 | 0.1231 | 0.3 |
| 152 | 12.96 | 6.7 | 0.427 | 0.1198 | 0.8 |
| 153 | 13.09 | 6.7 | 0.287 | 0.1243 | 0.3 |
| 154 | 13.18 | 6.6 | 0.424 | 0.1221 | 0.9 |
| 155 | 13.36 | 6.6 | 0.187 | 0.1677 | 0.1 |
| 156 | 13.41 | 6.5 | 0.189 | 0.1822 | 0.1 |
| 157 | 13.49 | 6.5 | 0.150 | 0.1481 | 0.1 |
| 158 | 13.55 | 6.5 | 0.213 | 0.1370 | 0.1 |
| 159 | 13.84 | 6.4 | 0.224 | 0.1897 | 0.1 |
| 160 | 13.86 | 6.4 | 0.249 | 0.1852 | 0.2 |
| 161 | 14.33 | 6.2 | 0.200 | 0.1614 | 0.2 |
| 162 | 14.38 | 6.2 | 0.200 | 0.1453 | 0.2 |
| 163 | 14.74 | 6.1 | 0.127 | 0.1871 | 0.0 |
| 164 | 14.80 | 6.1 | 0.177 | 0.1742 | 0.1 |
| 165 | 14.95 | 6.0 | 0.388 | 0.1277 | 0.5 |
| 166 | 15.00 | 6.0 | 0.315 | 0.1292 | 0.3 |
| 167 | 15.12 | 5.9 | 0.353 | 0.1385 | 0.3 |
| 168 | 15.20 | 5.9 | 0.195 | 0.1547 | 0.1 |

The heat capacity comes to 1.44 MJ/(m³ K), and the last column to 0.370 W/(m K). The mean mode moves at 0.29 km/s and has a width of 0.11 THz, against a mean spacing between branches of 15.27/168 = 0.091 THz. Weighted by the particle conductivity, the median speed is 0.99 km/s, the median lifetime 10 ps and the median mean free path 10 nm.

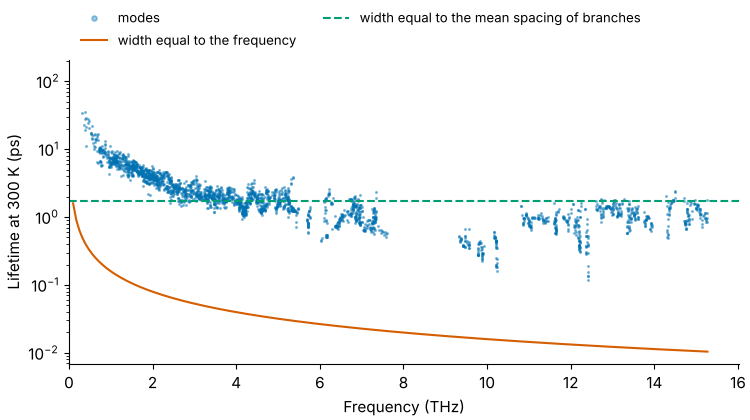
The lifetimes at 300 K of 2,500 modes of S35, picked at random from the mesh's distinct wave vectors. Modes below the dashed line overlap their neighbours, as do some above it where branches crowd. Below the solid line a mode would hardly oscillate, and none of those drawn lies there. The short lifetimes in flat branches from 12.4 THz up are probably artefacts of the rule for isotopes, which fails there.

#### The conductivity

Conductivities are in W/(m K). x, y and z are the Cartesian axes in which the conventional cell's unit vectors are a = (1.000, 0.005, 0.001), b = (−0.154, 0.988, 0.006), c = (−0.064, −0.096, 0.993).

| T (K) | xx | yy | zz | yz | xz | xy | Mean as particles | Mean between branches | Mean in total | Width ÷ frequency, capped at 100%, mean by heat capacity |
| --- | --- | --- | --- | --- | --- | --- | --- | --- | --- | --- |
| 50 | 4.345 | 1.072 | 1.587 | 0.045 | 0.056 | 0.070 | 2.300 | 0.035 | 2.335 | 0.3% |
| 100 | 2.180 | 0.516 | 0.821 | 0.016 | 0.026 | 0.035 | 1.092 | 0.080 | 1.172 | 0.6% |
| 150 | 1.543 | 0.366 | 0.605 | 0.009 | 0.017 | 0.026 | 0.728 | 0.110 | 0.838 | 1.0% |
| 200 | 1.233 | 0.297 | 0.508 | 0.006 | 0.013 | 0.021 | 0.549 | 0.130 | 0.679 | 1.3% |
| 300 | 0.927 | 0.234 | 0.418 | 0.004 | 0.008 | 0.016 | 0.370 | 0.156 | 0.527 | 1.9% |
| 400 | 0.776 | 0.207 | 0.378 | 0.004 | 0.005 | 0.014 | 0.280 | 0.174 | 0.454 | 2.5% |
| 500 | 0.686 | 0.193 | 0.356 | 0.003 | 0.004 | 0.013 | 0.225 | 0.187 | 0.412 | 3.1% |
| 600 | 0.627 | 0.186 | 0.343 | 0.003 | 0.002 | 0.012 | 0.188 | 0.198 | 0.385 | 3.7% |
| 750 | 0.569 | 0.181 | 0.332 | 0.004 | 0.001 | 0.012 | 0.151 | 0.210 | 0.361 | 4.6% |
| 900 | 0.532 | 0.181 | 0.326 | 0.004 | −0.001 | 0.012 | 0.126 | 0.220 | 0.346 | 5.6% |

At 300 K the principal values are 0.234, 0.418 and 0.927, and the terms between branches give 30% of the mean. From 300 to 600 K the mean goes as T to the power −0.45, where particles with a classical heat capacity would give −1. The value at 50 K hangs on few modes, and is the least sure.

With the heat capacity C, the mean conductivity gives the diffusivity κ/C, which sets how fast a change of temperature spreads, and the effusivity √(κC), which sets how much heat a surface takes up.

| T (K) | κ (W/(m K)) | C (MJ/(m³ K)) | Diffusivity (mm²/s) | Effusivity (W √s/(m² K)) |
| --- | --- | --- | --- | --- |
| 100 | 1.17 | 0.962 | 1.22 | 1060 |
| 300 | 0.527 | 1.44 | 0.365 | 870 |
| 600 | 0.385 | 1.55 | 0.249 | 770 |

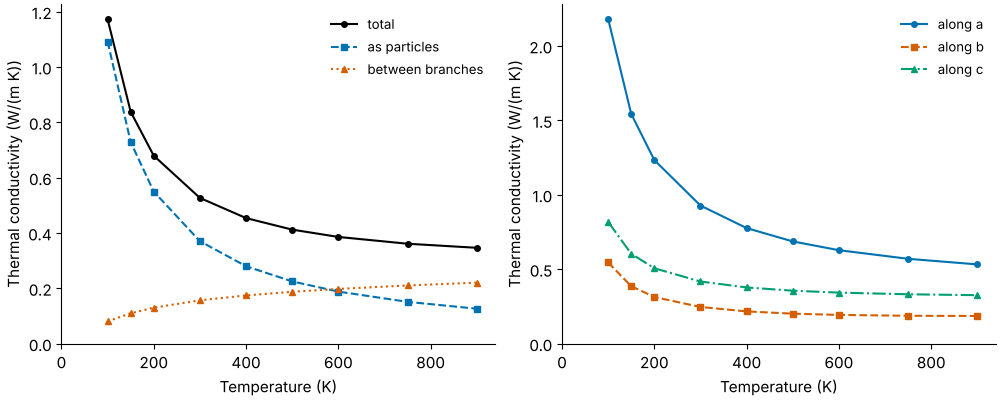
The lattice's thermal conductivity of S35, from the first run (on a mesh, with Lorentzian lines), as the mean over directions with its two parts (left), and in total along the conventional cell's axes (right).

#### Which phonons carry it

| Frequency (THz) | Particle conductivity at 300 K (mW/(m K)) |
| --- | --- |
| 0.00 to 0.76 | 175.3 |
| 0.76 to 1.53 | 99.1 |
| 1.53 to 2.29 | 32.8 |
| 2.29 to 3.05 | 20.5 |
| 3.05 to 3.82 | 8.1 |
| 3.82 to 4.58 | 6.6 |
| 4.58 to 5.35 | 8.8 |
| 5.35 to 6.11 | 0.4 |
| 6.11 to 6.87 | 6.6 |
| 6.87 to 7.64 | 4.0 |
| 7.64 to 8.40 | 0.2 |
| 8.40 to 9.16 | 0.0 |
| 9.16 to 9.93 | 0.2 |
| 9.93 to 10.69 | 0.0 |
| 10.69 to 11.46 | 1.9 |
| 11.46 to 12.22 | 0.7 |
| 12.22 to 12.98 | 1.3 |
| 12.98 to 13.75 | 1.7 |
| 13.75 to 14.51 | 0.7 |
| 14.51 to 15.27 | 1.4 |

| Mean free path up to (nm) | Share of the particle conductivity |
| --- | --- |
| 0.24 | 0.6% |
| 0.48 | 2.9% |
| 0.96 | 9.6% |
| 1.9 | 20.3% |
| 3.9 | 32.3% |
| 7.7 | 44.7% |
| 15 | 60.5% |
| 31 | 77.0% |
| 62 | 97.9% |

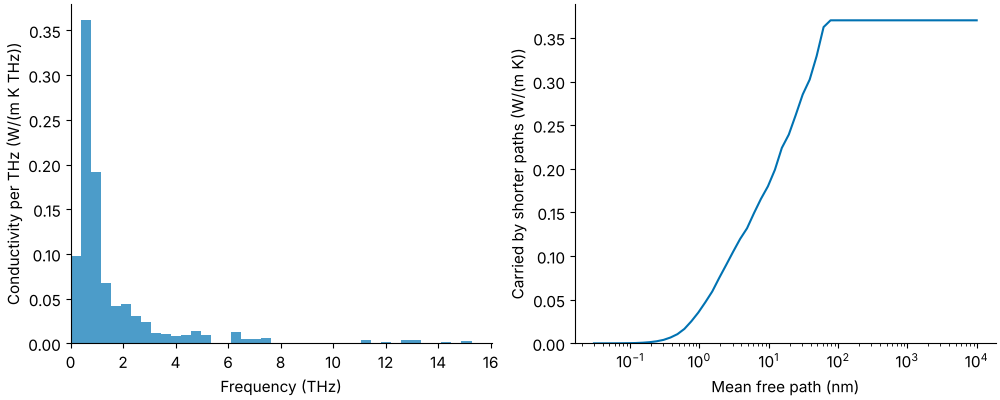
Which phonons of S35 carry the particle part of the conductivity at 300 K, by frequency (left) and accumulated over mean free path (right). Half of it comes from under 0.8 THz, and half from paths shorter than 10 nm.

Walls a distance L apart add a rate of about v/L to each mode. This is the mean conductivity with them, taking the terms between branches as unchanged, beside that of an isotopically pure crystal.

| T (K) | Large crystal | L = 10 nm | L = 30 nm | L = 100 nm | L = 1,000 nm | No isotopes |
| --- | --- | --- | --- | --- | --- | --- |
| 100 | 1.17 | 0.406 | 0.606 | 0.840 | 1.11 | 1.21 |
| 300 | 0.527 | 0.351 | 0.419 | 0.478 | 0.520 | 0.535 |
| 600 | 0.385 | 0.320 | 0.351 | 0.372 | 0.384 | 0.389 |

#### Convergence

At 300 K, as means over directions in W/(m K):

| Run | Wave vectors | Range of the constants (Å) | As particles | Between branches | Total |
| --- | --- | --- | --- | --- | --- |
| Main | 72 | 6.42 | 0.370 | 0.156 | 0.527 |
| Coarser mesh | 24 | 6.42 | 0.243 | 0.177 | 0.421 |
| Coarser mesh and shorter range | 24 | 5.26 | 0.264 | 0.174 | 0.439 |

The runs' differences give an error bar on the mean at 300 K. Where the finer mesh gives more, what a mesh misses is taken to go as its spacing.

| Source | Arithmetic | Change (W/(m K)) |
| --- | --- | --- |
| Mesh, carried on to an endless one | (0.527 − 0.421)/(∛(72/24) − 1) | 0.240 |
| Range of the constants | 0.439 − 0.421 | 0.018 |

The root of the sum of their squares is 0.241 W/(m K).

A finite mesh misses the longest sound waves, and relaxation times treat collisions that keep the crystal momentum as if they resisted the flow. Both tend to make the value too low, and leaving out four-phonon scattering and defects makes it too high.

### The polymorph's values

At 300 K the mean is 0.53 ± 0.24 W/(m K). That bar is the mean's alone, and covers the mesh and the range of the third-order constants, but those constants weren't tested against DFT for S35. It doesn't cover the harmonic supercell's size, four-phonon scattering, the shift of frequencies with temperature or defects, which may matter more.

At 300 K S35 conducts 0.927, 0.246 and 0.417 W/(m K) along its conventional axes a, b and c. Half of its particle part comes from mean free paths under 10 nm, and grains of 30 nm would bring the mean down to 0.419 W/(m K).

The formula for the coherence counts beating within one layer, chain or molecular unit as flow, even where no force joins that unit to the next. So it can overstate the conductivity across weak bonds, and with it the mean, which the bar doesn't cover. In S35 a coarser mesh changes the value at 300 K by −20%, so it isn't converged to better than that. For Pb in S35 45% of the rms force isn't harmonic at 600 K, so that element's motion is rough from there. No separate long-range electric term is added to the phonons, so the splitting of longitudinal from transverse optical modes is missing at Γ and rough near it. The values are for a perfect crystal, and assume that the phase survives at each temperature.



## Powder patterns and thermal motion of polymorph S35

DFT here is VASP in r²SCAN+rVV10.

The phonons here are calculated in the learned interatomic potential that was used for the structure search.

A powder pattern is how a laboratory would recognise the phase. The lines' places follow from the cell by Bragg's law, λ = 2d sin θ, and their strengths from the structure factor F = Σ f·exp(−2π² g·U·g)·exp(2πi g·r), summed over the atoms. Here g is the reciprocal vector of length 1/d, r an atom's place, U its tensor of mean square displacements, and f its scattering strength. For X-rays f starts at the atomic number and falls with sin θ/λ, and for neutrons it's a fixed length, which doesn't grow with the atomic number. Both come from standard tables for neutral, natural atoms. The wavelength is set to λ = 1.5406 Å (copper Kα₁) throughout.

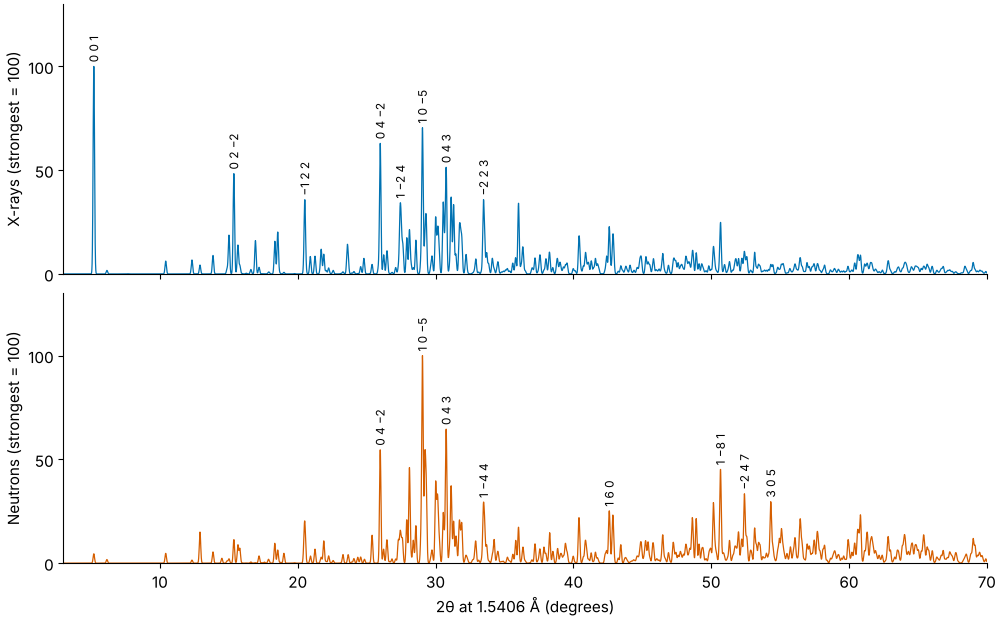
The calculated powder pattern of S35, for X-rays (top) and neutrons (bottom). Lines are given a full width of 0.12°, and some strong peaks are labelled, in the conventional cell of S35, by the reflection that adds the most at their top.

### Polymorph S35

DFT's static cell, in P-1, has a = 6.174, b = 14.510 and c = 17.004 Å, with α = 95.0°, β = 93.8° and γ = 98.5°. The thermal strain comes from the learned potential's phonons in twelve strained cells. To first order it is the elastic compliance times Σ E·γ/V, where E is a mode's energy with its zero-point part, γ its Grüneisen tensor and V the volume. At 300 K that gives 0.26%, 0.41% and 0.46% along a, b and c. The cell then has a = 6.190, b = 14.570 and c = 17.082 Å, with α = 95.0°, β = 93.8° and γ = 98.3°, which is 1.2% larger in volume. The fractional coordinates are left as DFT's.

#### Thermal motion

An atom of mass m has U = Σ E·e·e*/(m·ω²), averaged over the mesh's wave vectors and summed over the branches, where E is a mode's energy with its zero-point part and e the atom's part of its eigenvector. These come from the learned potential's harmonic phonons, on a mesh of 12×6×4. A finite mesh misses a little of the longest waves' motion. At 300 K the distinct sites have the following, in Å², with B = 8π²U for the mean.

| Element and Wyckoff letter | x | y | z | Least U | Middle | Greatest | Mean U | B |
| --- | --- | --- | --- | --- | --- | --- | --- | --- |
| Si i | 0.4852 | 0.6493 | 0.4420 | 0.0122 | 0.0143 | 0.0189 | 0.0152 | 1.20 |
| Si i | 0.5798 | 0.8218 | 0.5374 | 0.0136 | 0.0136 | 0.0187 | 0.0153 | 1.21 |
| Si i | 0.9281 | 0.5787 | 0.3303 | 0.0110 | 0.0127 | 0.0174 | 0.0137 | 1.08 |
| Si i | 0.1169 | 0.9053 | 0.6466 | 0.0126 | 0.0142 | 0.0166 | 0.0145 | 1.14 |
| Si i | 0.1481 | 0.8094 | 0.8338 | 0.0103 | 0.0121 | 0.0156 | 0.0127 | 1.00 |
| Si i | 0.8477 | 0.6910 | 0.1561 | 0.0104 | 0.0118 | 0.0153 | 0.0125 | 0.99 |
| Ti i | 0.7140 | 0.7934 | 0.9502 | 0.0098 | 0.0140 | 0.0158 | 0.0132 | 1.04 |
| Ti i | 0.2680 | 0.7086 | 0.0384 | 0.0101 | 0.0136 | 0.0164 | 0.0133 | 1.05 |
| Se i | 0.4732 | 0.8675 | 0.0316 | 0.0115 | 0.0146 | 0.0241 | 0.0167 | 1.32 |
| Se i | 0.5200 | 0.6339 | 0.9610 | 0.0108 | 0.0146 | 0.0206 | 0.0153 | 1.21 |
| Se i | 0.4815 | 0.6879 | 0.1715 | 0.0100 | 0.0137 | 0.0268 | 0.0168 | 1.33 |
| Se i | 0.4365 | 0.6781 | 0.5740 | 0.0117 | 0.0201 | 0.0266 | 0.0195 | 1.54 |
| Se i | 0.9841 | 0.8167 | 0.0927 | 0.0107 | 0.0123 | 0.0126 | 0.0119 | 0.94 |
| Se i | 0.2609 | 0.5281 | 0.3663 | 0.0114 | 0.0149 | 0.0187 | 0.0150 | 1.18 |
| Se i | 0.4693 | 0.7948 | 0.4040 | 0.0122 | 0.0199 | 0.0296 | 0.0205 | 1.62 |
| Se i | 0.8153 | 0.5972 | 0.4546 | 0.0110 | 0.0133 | 0.0298 | 0.0181 | 1.43 |
| Se i | 0.5136 | 0.8144 | 0.8186 | 0.0097 | 0.0139 | 0.0292 | 0.0176 | 1.39 |
| Se i | 0.9958 | 0.7229 | 0.2841 | 0.0113 | 0.0150 | 0.0256 | 0.0173 | 1.36 |
| Se i | 0.0082 | 0.6886 | 0.9012 | 0.0099 | 0.0124 | 0.0131 | 0.0118 | 0.93 |
| Se i | 0.9930 | 0.7743 | 0.7064 | 0.0121 | 0.0151 | 0.0222 | 0.0165 | 1.30 |
| Se i | 0.8843 | 0.9582 | 0.2835 | 0.0139 | 0.0242 | 0.0562 | 0.0315 | 2.48 |
| Se i | 0.9730 | 0.5779 | 0.0792 | 0.0118 | 0.0139 | 0.0162 | 0.0140 | 1.10 |
| Se i | 0.0216 | 0.9265 | 0.9093 | 0.0126 | 0.0146 | 0.0162 | 0.0144 | 1.14 |
| Se i | 0.4812 | 0.9413 | 0.6159 | 0.0135 | 0.0147 | 0.0247 | 0.0176 | 1.39 |
| Se i | 0.9440 | 0.8677 | 0.5227 | 0.0125 | 0.0140 | 0.0310 | 0.0191 | 1.51 |
| Se i | 0.7696 | 0.4586 | 0.2473 | 0.0145 | 0.0194 | 0.0243 | 0.0194 | 1.53 |
| Pb i | 0.3372 | 0.4933 | 0.1912 | 0.0182 | 0.0213 | 0.0292 | 0.0229 | 1.81 |
| Pb i | 0.7371 | 0.0139 | 0.8015 | 0.0177 | 0.0245 | 0.0330 | 0.0250 | 1.98 |

| T (K) | Mean U of Si | Mean U of Ti | Mean U of Se | Mean U of Pb |
| --- | --- | --- | --- | --- |
| 0 | 0.0025 | 0.0023 | 0.0022 | 0.0019 |
| 100 | 0.0055 | 0.0051 | 0.0062 | 0.0082 |
| 200 | 0.0097 | 0.0091 | 0.0117 | 0.0160 |
| 300 | 0.0140 | 0.0133 | 0.0174 | 0.0240 |
| 400 | 0.0184 | 0.0175 | 0.0231 | 0.0319 |
| 600 | 0.0273 | 0.0261 | 0.0345 | 0.0478 |
| 900 | 0.0407 | 0.0391 | 0.0517 | 0.0717 |

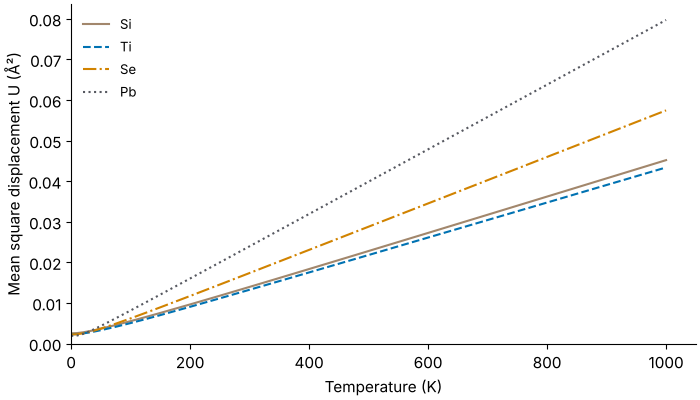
The harmonic mean square displacement along one direction in S35, averaged over directions and over each element's atoms. What remains at 0 K is zero-point motion.

#### The strongest X-ray line, worked through

For 0 0 1, d = 16.9638 Å, so 2θ = 5.21° and sin θ/λ = 0.0295 per Å. Each element's sum is over its atoms in the calculated cell of 56, and holds their phases and thermal factors.

| Element | f (electrons) | Sum, real part | Imaginary part |
| --- | --- | --- | --- |
| Si | 13.79 | −3.869 | 0.000 |
| Ti | 21.69 | 3.841 | 0.000 |
| Se | 33.74 | 0.910 | 0.000 |
| Pb | 81.53 | 1.356 | 0.000 |

Adding f times each sum gives |F| = 171.2 electrons. The line's strength is |F|² times the number of equivalent reflections, 2, times the Lorentz and polarisation factor (1 + cos²2θ)/(sin²θ·cos θ) = 967.0. Neutrons have the same form without the factor 1 + cos²2θ.

#### Lines

From 2θ = 3.1° to 70°, 511 distinct reflections reach 1% of the strongest for X-rays or for neutrons. These are the 150 strongest. Reflections that overlap are listed apart.

| h k l | d (Å) | 2θ (°) | Equivalents | X-ray F (electrons) | X-ray strength (strongest = 100) | Neutron F (fm) | Neutron strength (strongest = 100) |
| --- | --- | --- | --- | --- | --- | --- | --- |
| 0 0 1 | 16.9638 | 5.21 | 2 | 171.2 | 100.0 | 9.3 | 4.7 |
| 0 0 2 | 8.4819 | 10.42 | 2 | 85.7 | 6.2 | 18.9 | 4.9 |
| 0 2 0 | 7.1746 | 12.33 | 2 | 105.8 | 6.7 | 12.4 | 1.5 |
| 0 2 −1 | 6.8520 | 12.91 | 2 | 88.4 | 4.3 | 41.6 | 15.5 |
| 0 2 1 | 6.3882 | 13.85 | 2 | 137.0 | 8.9 | 26.8 | 5.6 |
| 1 0 −1 | 5.8966 | 15.01 | 2 | 215.2 | 18.7 | 18.0 | 2.2 |
| 0 2 −2 | 5.7618 | 15.37 | 2 | 354.6 | 48.3 | 43.0 | 11.7 |
| 0 0 3 | 5.6546 | 15.66 | 2 | 192.7 | 13.7 | 38.4 | 9.0 |
| 1 0 1 | 5.6050 | 15.80 | 2 | 105.4 | 4.0 | 34.7 | 7.2 |
| 0 2 2 | 5.2319 | 16.93 | 2 | 224.1 | 15.8 | 5.8 | 0.2 |
| 1 −2 1 | 4.8353 | 18.33 | 2 | 212.5 | 12.1 | 44.5 | 8.9 |
| 1 0 2 | 4.7786 | 18.55 | 2 | 266.9 | 18.6 | 36.1 | 5.7 |
| −1 2 2 | 4.3275 | 20.51 | 2 | 347.7 | 25.7 | 56.6 | 11.6 |
| 1 2 −1 | 4.3246 | 20.52 | 2 | 177.7 | 6.7 | 34.0 | 4.2 |
| 0 2 3 | 4.2444 | 20.91 | 2 | 203.0 | 8.4 | 18.4 | 1.2 |
| −1 1 3 | 4.1772 | 21.25 | 2 | 208.1 | 8.5 | 44.8 | 6.7 |
| 1 2 1 | 4.0912 | 21.71 | 2 | 243.7 | 11.2 | 29.1 | 2.7 |
| 1 2 −2 | 4.0570 | 21.89 | 2 | 226.4 | 9.5 | 59.1 | 11.1 |
| 1 −2 3 | 3.7679 | 23.59 | 2 | 269.1 | 11.5 | 6.2 | 0.1 |
| −1 2 3 | 3.7572 | 23.66 | 2 | 190.5 | 5.7 | 39.1 | 4.2 |
| 0 4 0 | 3.5873 | 24.80 | 2 | 221.4 | 7.0 | 0.2 | 0.0 |
| 0 2 4 | 3.5042 | 25.40 | 2 | 155.5 | 3.3 | 69.7 | 11.6 |
| 0 4 −2 | 3.4260 | 25.99 | 2 | 696.4 | 62.8 | 157.4 | 56.5 |
| 1 −1 4 | 3.3948 | 26.23 | 2 | 193.0 | 4.7 | 55.7 | 6.9 |
| 1 3 1 | 3.3658 | 26.46 | 2 | 247.4 | 7.6 | 63.4 | 8.9 |
| 1 2 3 | 3.2647 | 27.29 | 2 | 121.9 | 1.7 | 68.6 | 9.8 |
| 1 −2 4 | 3.2497 | 27.42 | 2 | 474.3 | 26.0 | 78.5 | 12.7 |
| −1 2 4 | 3.2405 | 27.50 | 2 | 412.6 | 19.5 | 64.5 | 8.5 |
| −1 4 1 | 3.2291 | 27.60 | 2 | 245.1 | 6.8 | 72.0 | 10.5 |
| 1 2 −4 | 3.2244 | 27.64 | 2 | 262.7 | 7.8 | 2.8 | 0.0 |
| 0 4 2 | 3.1941 | 27.91 | 2 | 376.2 | 15.8 | 103.2 | 21.2 |
| 0 4 −3 | 3.1723 | 28.11 | 2 | 436.6 | 20.9 | 155.2 | 47.3 |
| 1 −4 2 | 3.1416 | 28.39 | 2 | 166.2 | 3.0 | 76.9 | 11.4 |
| 1 3 2 | 3.1214 | 28.57 | 2 | 392.0 | 16.3 | 99.0 | 18.6 |
| 2 −1 0 | 3.0823 | 28.94 | 2 | 248.4 | 6.4 | 79.8 | 11.8 |
| 1 0 −5 | 3.0712 | 29.05 | 2 | 818.5 | 68.5 | 232.8 | 100.0 |
| 2 0 0 | 3.0530 | 29.23 | 2 | 358.0 | 12.9 | 163.5 | 48.8 |
| 2 0 −1 | 3.0473 | 29.28 | 2 | 270.5 | 7.3 | 26.7 | 1.3 |
| −1 4 2 | 3.0429 | 29.33 | 2 | 447.4 | 20.0 | 137.4 | 34.2 |
| 2 −1 1 | 3.0015 | 29.74 | 2 | 281.7 | 7.7 | 57.4 | 5.8 |
| 2 −2 0 | 2.9756 | 30.01 | 2 | 528.7 | 26.7 | 150.4 | 39.2 |
| 2 0 1 | 2.9640 | 30.13 | 2 | 369.4 | 12.9 | 122.4 | 25.8 |
| 0 2 5 | 2.9577 | 30.19 | 2 | 374.1 | 13.2 | 87.7 | 13.2 |
| 1 −4 3 | 2.9232 | 30.56 | 2 | 446.2 | 18.3 | 110.9 | 20.6 |
| 1 4 −1 | 2.9231 | 30.56 | 2 | 410.4 | 15.4 | 47.9 | 3.8 |
| 2 −2 1 | 2.9125 | 30.67 | 2 | 349.1 | 11.1 | 74.6 | 9.3 |
| 0 4 3 | 2.9038 | 30.77 | 2 | 640.7 | 37.1 | 171.0 | 48.4 |
| 1 −1 5 | 2.9015 | 30.79 | 2 | 371.9 | 12.5 | 101.7 | 17.1 |
| 0 4 −4 | 2.8809 | 31.02 | 2 | 175.5 | 2.7 | 61.2 | 6.1 |
| 1 0 5 | 2.8704 | 31.13 | 2 | 632.9 | 35.3 | 149.8 | 36.4 |
| 1 4 −2 | 2.8546 | 31.31 | 2 | 618.1 | 33.3 | 113.8 | 20.8 |
| −2 2 2 | 2.8409 | 31.47 | 2 | 264.2 | 6.0 | 47.6 | 3.6 |
| 1 3 3 | 2.8404 | 31.47 | 2 | 183.3 | 2.9 | 59.0 | 5.5 |
| 1 2 −5 | 2.8362 | 31.52 | 2 | 101.4 | 0.9 | 61.2 | 5.9 |
| 1 −2 5 | 2.8183 | 31.72 | 2 | 467.3 | 18.5 | 109.2 | 18.6 |
| −1 2 5 | 2.8108 | 31.81 | 2 | 375.4 | 11.9 | 60.8 | 5.7 |
| 2 0 2 | 2.8025 | 31.91 | 2 | 405.7 | 13.8 | 100.0 | 15.5 |
| 2 −2 2 | 2.7759 | 32.22 | 2 | 310.4 | 7.9 | 36.8 | 2.1 |
| 1 4 −3 | 2.7181 | 32.93 | 2 | 299.7 | 7.0 | 76.5 | 8.5 |
| 1 −4 4 | 2.6757 | 33.46 | 2 | 383.2 | 11.1 | 103.3 | 15.1 |
| −2 2 3 | 2.6744 | 33.48 | 2 | 537.5 | 21.7 | 88.4 | 11.0 |
| 2 2 0 | 2.6680 | 33.56 | 2 | 405.1 | 12.3 | 107.7 | 16.3 |
| 1 4 2 | 2.6567 | 33.71 | 2 | 365.6 | 9.9 | 79.6 | 8.8 |
| 2 2 −2 | 2.6258 | 34.12 | 2 | 316.3 | 7.2 | 53.0 | 3.8 |
| 0 4 4 | 2.6160 | 34.25 | 2 | 171.8 | 2.1 | 87.0 | 10.3 |
| 1 2 −6 | 2.5047 | 35.82 | 2 | 267.1 | 4.6 | 85.8 | 9.2 |
| −2 4 1 | 2.4917 | 36.01 | 2 | 436.4 | 12.2 | 75.1 | 7.0 |
| 1 0 6 | 2.4912 | 36.02 | 2 | 575.3 | 21.2 | 91.8 | 10.4 |
| 2 2 2 | 2.4714 | 36.32 | 2 | 322.0 | 6.5 | 27.3 | 0.9 |
| 1 −2 6 | 2.4689 | 36.36 | 2 | 285.2 | 5.1 | 65.4 | 5.2 |
| −2 4 2 | 2.4139 | 37.22 | 2 | 352.0 | 7.4 | 89.2 | 9.3 |
| 0 6 0 | 2.3915 | 37.58 | 2 | 293.0 | 5.0 | 51.6 | 3.0 |
| 2 2 −4 | 2.3743 | 37.86 | 2 | 174.7 | 1.8 | 83.3 | 7.8 |
| 2 0 −5 | 2.3649 | 38.02 | 2 | 304.7 | 5.3 | 47.0 | 2.5 |
| 1 −6 0 | 2.3504 | 38.26 | 2 | 215.4 | 2.6 | 76.9 | 6.5 |
| 1 −6 1 | 2.3491 | 38.28 | 2 | 303.4 | 5.2 | 74.2 | 6.1 |
| 2 3 −3 | 2.3156 | 38.86 | 2 | 252.1 | 3.5 | 79.6 | 6.8 |
| 0 6 −3 | 2.2840 | 39.42 | 2 | 277.1 | 4.0 | 93.7 | 9.2 |
| 0 2 7 | 2.2309 | 40.40 | 2 | 498.9 | 12.4 | 137.9 | 19.1 |
| 1 2 −7 | 2.2280 | 40.45 | 2 | 276.0 | 3.8 | 73.9 | 5.5 |
| −1 6 2 | 2.2280 | 40.45 | 2 | 316.7 | 5.0 | 20.3 | 0.4 |
| 2 3 −4 | 2.2067 | 40.86 | 2 | 373.8 | 6.8 | 95.2 | 8.9 |
| 2 4 0 | 2.1691 | 41.60 | 2 | 396.7 | 7.3 | 74.8 | 5.3 |
| 0 6 3 | 2.1294 | 42.42 | 2 | 419.3 | 7.9 | 77.5 | 5.5 |
| 1 6 0 | 2.1209 | 42.59 | 2 | 395.1 | 6.9 | 99.4 | 9.0 |
| 0 0 8 | 2.1205 | 42.60 | 2 | 368.4 | 6.0 | 64.1 | 3.8 |
| 2 −5 3 | 2.1188 | 42.64 | 2 | 394.2 | 6.9 | 106.8 | 10.4 |
| 2 4 −3 | 2.1083 | 42.86 | 2 | 545.4 | 13.0 | 148.0 | 19.8 |
| 0 4 −7 | 2.1056 | 42.92 | 2 | 423.7 | 7.8 | 74.2 | 5.0 |
| 0 3 7 | 2.0815 | 43.44 | 2 | 302.0 | 3.9 | 101.5 | 9.1 |
| 1 2 7 | 2.0188 | 44.86 | 2 | 226.7 | 2.0 | 78.6 | 5.2 |
| −2 6 1 | 2.0161 | 44.93 | 2 | 368.2 | 5.3 | 79.5 | 5.3 |
| 2 −6 2 | 1.9950 | 45.42 | 2 | 323.0 | 4.0 | 99.0 | 8.0 |
| 0 2 8 | 1.9817 | 45.75 | 2 | 134.8 | 0.7 | 84.3 | 5.7 |
| 1 4 −7 | 1.9788 | 45.82 | 2 | 383.3 | 5.5 | 87.5 | 6.2 |
| −3 2 3 | 1.9521 | 46.48 | 2 | 421.5 | 6.5 | 120.6 | 11.4 |
| 2 −6 3 | 1.9357 | 46.90 | 2 | 339.2 | 4.1 | 81.3 | 5.1 |
| 0 4 7 | 1.9230 | 47.23 | 2 | 285.1 | 2.8 | 96.8 | 7.2 |
| −1 4 7 | 1.9149 | 47.44 | 2 | 384.9 | 5.1 | 71.1 | 3.8 |
| 0 4 −8 | 1.9088 | 47.60 | 2 | 391.6 | 5.3 | 70.7 | 3.8 |
| 3 −2 3 | 1.8883 | 48.15 | 2 | 449.7 | 6.8 | 95.8 | 6.8 |
| 1 7 −1 | 1.8724 | 48.58 | 2 | 243.3 | 1.9 | 83.3 | 5.1 |
| 0 6 5 | 1.8707 | 48.63 | 2 | 425.4 | 5.9 | 137.7 | 13.8 |
| 1 −6 6 | 1.8684 | 48.70 | 2 | 403.8 | 5.3 | 89.5 | 5.8 |
| −3 4 2 | 1.8605 | 48.92 | 2 | 428.0 | 5.9 | 140.8 | 14.3 |
| 1 7 0 | 1.8605 | 48.92 | 2 | 332.7 | 3.6 | 94.7 | 6.5 |
| 3 2 1 | 1.8533 | 49.12 | 2 | 384.0 | 4.7 | 114.8 | 9.4 |
| 3 −4 2 | 1.8427 | 49.42 | 2 | 281.8 | 2.5 | 89.6 | 5.7 |
| 1 4 −8 | 1.8174 | 50.16 | 2 | 604.3 | 11.2 | 200.9 | 27.9 |
| −3 1 5 | 1.8144 | 50.25 | 2 | 286.9 | 2.5 | 87.4 | 5.3 |
| 1 −8 1 | 1.7998 | 50.68 | 2 | 880.6 | 23.2 | 252.5 | 43.2 |
| −2 2 8 | 1.7579 | 51.98 | 2 | 382.7 | 4.1 | 99.8 | 6.5 |
| −3 5 2 | 1.7572 | 52.00 | 2 | 332.0 | 3.1 | 110.5 | 7.9 |
| −1 4 8 | 1.7500 | 52.23 | 2 | 385.4 | 4.1 | 101.4 | 6.6 |
| −2 4 7 | 1.7443 | 52.41 | 2 | 530.5 | 7.8 | 214.6 | 29.6 |
| 2 4 5 | 1.7387 | 52.59 | 2 | 442.7 | 5.4 | 87.0 | 4.8 |
| 3 2 −5 | 1.7218 | 53.15 | 2 | 616.9 | 10.2 | 159.2 | 15.9 |
| 2 4 −7 | 1.7178 | 53.28 | 2 | 142.8 | 0.5 | 88.9 | 4.9 |
| −3 5 3 | 1.7134 | 53.43 | 2 | 342.3 | 3.1 | 104.1 | 6.7 |
| 3 −2 5 | 1.7098 | 53.55 | 2 | 324.9 | 2.8 | 104.8 | 6.8 |
| 0 2 −10 | 1.6881 | 54.30 | 2 | 187.8 | 0.9 | 126.2 | 9.7 |
| 3 0 5 | 1.6872 | 54.33 | 2 | 365.2 | 3.4 | 184.2 | 20.6 |
| 3 4 −2 | 1.6697 | 54.95 | 2 | 208.9 | 1.1 | 128.3 | 9.8 |
| 3 4 0 | 1.6657 | 55.09 | 2 | 345.9 | 3.0 | 122.4 | 8.9 |
| 3 2 4 | 1.6623 | 55.21 | 2 | 403.3 | 4.0 | 106.8 | 6.7 |
| 2 1 8 | 1.6387 | 56.08 | 2 | 348.2 | 2.9 | 119.1 | 8.2 |
| 1 −6 8 | 1.6282 | 56.47 | 2 | 511.9 | 6.1 | 174.4 | 17.3 |
| 1 4 8 | 1.6252 | 56.59 | 2 | 252.7 | 1.5 | 104.0 | 6.1 |
| 3 −2 6 | 1.6153 | 56.96 | 2 | 327.5 | 2.5 | 95.4 | 5.1 |
| 3 4 2 | 1.6014 | 57.50 | 2 | 312.3 | 2.2 | 106.9 | 6.3 |
| 0 8 4 | 1.5970 | 57.68 | 2 | 370.1 | 3.0 | 134.8 | 10.0 |
| 0 4 −10 | 1.5948 | 57.76 | 2 | 366.1 | 3.0 | 120.1 | 7.9 |
| 0 8 −6 | 1.5862 | 58.11 | 2 | 260.7 | 1.5 | 102.0 | 5.7 |
| 2 −6 7 | 1.5833 | 58.23 | 2 | 382.2 | 3.2 | 114.9 | 7.2 |
| 0 0 11 | 1.5422 | 59.93 | 2 | 345.3 | 2.4 | 128.4 | 8.6 |
| 2 4 7 | 1.5308 | 60.42 | 2 | 420.7 | 3.5 | 117.8 | 7.1 |
| 4 0 0 | 1.5265 | 60.61 | 2 | 500.0 | 5.0 | 143.9 | 10.6 |
| 1 0 −11 | 1.5243 | 60.71 | 2 | 423.0 | 3.5 | 127.2 | 8.3 |
| −2 8 4 | 1.5215 | 60.83 | 2 | 643.4 | 8.2 | 200.6 | 20.5 |
| 2 −4 9 | 1.5115 | 61.28 | 2 | 327.5 | 2.1 | 115.1 | 6.7 |
| −3 2 8 | 1.5101 | 61.34 | 2 | 274.7 | 1.5 | 104.4 | 5.5 |
| 2 2 −10 | 1.5054 | 61.55 | 2 | 448.3 | 3.9 | 122.3 | 7.5 |
| 1 8 −6 | 1.5031 | 61.66 | 2 | 400.3 | 3.1 | 121.1 | 7.3 |
| 4 0 −4 | 1.4741 | 63.01 | 2 | 273.9 | 1.4 | 105.3 | 5.3 |
| 2 8 0 | 1.4537 | 64.00 | 2 | 388.9 | 2.7 | 120.5 | 6.8 |
| −4 4 3 | 1.4521 | 64.07 | 2 | 309.8 | 1.7 | 113.5 | 6.1 |
| 3 0 −9 | 1.4413 | 64.62 | 2 | 274.9 | 1.3 | 113.8 | 6.0 |
| 4 −4 3 | 1.4259 | 65.40 | 2 | 272.0 | 1.2 | 109.6 | 5.5 |
| −1 2 12 | 1.3601 | 68.99 | 2 | 363.0 | 2.0 | 108.3 | 5.0 |
| 3 0 −10 | 1.3573 | 69.16 | 2 | 314.2 | 1.5 | 121.7 | 6.3 |

### Limits

As a test, six supercells were drawn from the harmonic phonons' own distribution of displacements, with zero-point motion. This is the rms force that the harmonic constants miss in them, as a share of the whole, at the first of 100, 300 and 600 K where it passes 40%. The test's supercell is smaller than the phonons', and has harmonic constants of its own. A large share need not shift an element's mean frequency much.

| T (K) | All atoms of S35 | Si | Ti | Se | Pb |
| --- | --- | --- | --- | --- | --- |
| 600 | 30% | 27% | 36% | 30% | 45% |

Texture, absorption, anomalous scattering and diffuse scattering are left out. For Pb in S35 45% of the rms force isn't harmonic at 600 K, so that element's motion is rough from there. No separate long-range electric term is added to the phonons, so the splitting of longitudinal from transverse optical modes is missing at Γ and rough near it.

## Local structure and the atoms' vibrations of polymorph S35

The phonons here are calculated in the learned interatomic potential that was used for the structure search.

Total scattering and X-ray absorption fine structure see distances between atoms, blurred by vibration. Neighbours tend to move together, so the blur is less than their separate motions would give. For two atoms joined by the unit vector d, the mean square relative displacement is σ² = d·U₁·d + d·U₂·d − 2⟨(d·u₁)(d·u₂)⟩, where U is an atom's own mean square displacement and the last term is summed over all the phonons with their phases.

### Polymorph S35

The phonons are the learned potential's, from a supercell of 1680 atoms and a mesh of 12×6×4 wave vectors. Distances are those of its static structure, with no thermal expansion.

#### Near contacts

Each row is a set of contacts that symmetry makes equal, in the first shell of its two elements. Two elements are listed if their shortest distance is within 1.25 times the larger of their nearest-neighbour distances. A shell ends at the widest gap in their distances that begins within 1.35 times the shortest. σ² is in Å². The last column is the share of the two atoms' separate motion at 300 K that their moving together removes.

| Pair | Length (Å) | In the primitive cell | σ² at 20 K | σ² at 100 K | σ² at 200 K | σ² at 300 K | σ² at 450 K | σ² at 600 K | Correlation |
| --- | --- | --- | --- | --- | --- | --- | --- | --- | --- |
| Si–Se | 2.206 | 2 | 0.0018 | 0.0019 | 0.0021 | 0.0025 | 0.0033 | 0.0041 | 92% |
| Si–Se | 2.217 | 2 | 0.0019 | 0.0019 | 0.0021 | 0.0025 | 0.0033 | 0.0042 | 91% |
| Si–Se | 2.261 | 2 | 0.0021 | 0.0021 | 0.0025 | 0.0030 | 0.0040 | 0.0051 | 89% |
| Si–Se | 2.263 | 2 | 0.0019 | 0.0020 | 0.0023 | 0.0027 | 0.0036 | 0.0046 | 88% |
| Si–Se | 2.267 | 2 | 0.0020 | 0.0020 | 0.0023 | 0.0029 | 0.0038 | 0.0048 | 90% |
| Si–Se | 2.269 | 2 | 0.0020 | 0.0021 | 0.0024 | 0.0029 | 0.0038 | 0.0049 | 92% |
| Si–Se | 2.270 | 2 | 0.0020 | 0.0021 | 0.0024 | 0.0029 | 0.0038 | 0.0049 | 88% |
| Si–Se | 2.271 | 2 | 0.0020 | 0.0020 | 0.0023 | 0.0028 | 0.0037 | 0.0047 | 90% |
| Si–Se | 2.273 | 2 | 0.0020 | 0.0021 | 0.0024 | 0.0029 | 0.0038 | 0.0049 | 89% |
| Si–Se | 2.275 | 2 | 0.0021 | 0.0022 | 0.0026 | 0.0032 | 0.0043 | 0.0054 | 85% |
| Si–Se | 2.276 | 2 | 0.0020 | 0.0021 | 0.0024 | 0.0029 | 0.0039 | 0.0049 | 90% |
| Si–Se | 2.277 | 2 | 0.0020 | 0.0021 | 0.0024 | 0.0030 | 0.0040 | 0.0051 | 90% |
| Si–Se | 2.277 | 2 | 0.0021 | 0.0021 | 0.0025 | 0.0030 | 0.0040 | 0.0051 | 88% |
| Si–Se | 2.277 | 2 | 0.0020 | 0.0021 | 0.0024 | 0.0029 | 0.0039 | 0.0049 | 88% |
| Si–Se | 2.279 | 2 | 0.0021 | 0.0021 | 0.0024 | 0.0030 | 0.0040 | 0.0051 | 90% |
| Si–Se | 2.282 | 2 | 0.0021 | 0.0022 | 0.0025 | 0.0031 | 0.0041 | 0.0053 | 85% |
| Si–Se | 2.284 | 2 | 0.0021 | 0.0021 | 0.0024 | 0.0030 | 0.0040 | 0.0051 | 88% |
| Si–Se | 2.287 | 2 | 0.0021 | 0.0021 | 0.0024 | 0.0030 | 0.0040 | 0.0050 | 89% |
| Si–Se | 2.289 | 2 | 0.0021 | 0.0021 | 0.0025 | 0.0031 | 0.0041 | 0.0052 | 92% |
| Si–Se | 2.299 | 2 | 0.0021 | 0.0022 | 0.0026 | 0.0032 | 0.0043 | 0.0055 | 90% |
| Si–Se | 2.299 | 2 | 0.0022 | 0.0023 | 0.0027 | 0.0034 | 0.0045 | 0.0058 | 89% |
| Si–Se | 2.301 | 2 | 0.0021 | 0.0022 | 0.0025 | 0.0031 | 0.0041 | 0.0052 | 89% |
| Si–Se | 2.322 | 2 | 0.0022 | 0.0023 | 0.0027 | 0.0034 | 0.0046 | 0.0059 | 88% |
| Si–Se | 2.335 | 2 | 0.0023 | 0.0024 | 0.0028 | 0.0036 | 0.0048 | 0.0062 | 85% |
| Ti–Se | 2.395 | 2 | 0.0021 | 0.0022 | 0.0030 | 0.0040 | 0.0056 | 0.0073 | 84% |
| Ti–Se | 2.414 | 2 | 0.0021 | 0.0024 | 0.0032 | 0.0043 | 0.0060 | 0.0079 | 81% |
| Ti–Se | 2.471 | 2 | 0.0026 | 0.0030 | 0.0043 | 0.0059 | 0.0085 | 0.0112 | 80% |
| Ti–Se | 2.483 | 2 | 0.0027 | 0.0032 | 0.0046 | 0.0064 | 0.0093 | 0.0122 | 78% |
| Ti–Se | 2.565 | 2 | 0.0026 | 0.0031 | 0.0044 | 0.0061 | 0.0088 | 0.0116 | 78% |
| Ti–Se | 2.602 | 2 | 0.0027 | 0.0033 | 0.0049 | 0.0068 | 0.0099 | 0.0130 | 73% |
| Ti–Se | 2.622 | 2 | 0.0027 | 0.0032 | 0.0048 | 0.0066 | 0.0095 | 0.0126 | 76% |
| Ti–Se | 2.658 | 2 | 0.0026 | 0.0030 | 0.0044 | 0.0061 | 0.0088 | 0.0116 | 74% |
| Ti–Se | 2.665 | 2 | 0.0026 | 0.0031 | 0.0045 | 0.0063 | 0.0090 | 0.0119 | 74% |
| Ti–Se | 2.667 | 2 | 0.0030 | 0.0037 | 0.0057 | 0.0080 | 0.0116 | 0.0153 | 70% |
| Ti–Se | 2.682 | 2 | 0.0029 | 0.0036 | 0.0056 | 0.0078 | 0.0114 | 0.0150 | 70% |
| Ti–Se | 2.762 | 2 | 0.0034 | 0.0047 | 0.0076 | 0.0108 | 0.0158 | 0.0209 | 59% |
| Pb–Se | 2.782 | 2 | 0.0019 | 0.0025 | 0.0041 | 0.0059 | 0.0087 | 0.0114 | 89% |
| Pb–Se | 2.851 | 2 | 0.0021 | 0.0029 | 0.0048 | 0.0070 | 0.0103 | 0.0136 | 84% |
| Pb–Se | 2.858 | 2 | 0.0024 | 0.0038 | 0.0066 | 0.0097 | 0.0143 | 0.0190 | 79% |
| Pb–Se | 2.906 | 2 | 0.0024 | 0.0040 | 0.0070 | 0.0102 | 0.0151 | 0.0201 | 74% |
| Pb–Se | 3.007 | 2 | 0.0026 | 0.0043 | 0.0077 | 0.0113 | 0.0167 | 0.0222 | 67% |
| Pb–Se | 3.025 | 2 | 0.0029 | 0.0053 | 0.0097 | 0.0142 | 0.0212 | 0.0281 | 72% |
| Pb–Se | 3.143 | 2 | 0.0034 | 0.0079 | 0.0149 | 0.0221 | 0.0329 | 0.0438 | 45% |
| Pb–Se | 3.286 | 2 | 0.0039 | 0.0091 | 0.0172 | 0.0255 | 0.0380 | 0.0506 | 40% |
| Pb–Se | 3.297 | 2 | 0.0036 | 0.0088 | 0.0166 | 0.0246 | 0.0367 | 0.0488 | 29% |
| Pb–Se | 3.335 | 2 | 0.0030 | 0.0064 | 0.0118 | 0.0173 | 0.0258 | 0.0343 | 43% |
| Pb–Se | 3.448 | 2 | 0.0042 | 0.0106 | 0.0202 | 0.0300 | 0.0447 | 0.0596 | 31% |
| Pb–Se | 3.616 | 2 | 0.0038 | 0.0096 | 0.0183 | 0.0271 | 0.0405 | 0.0539 | 21% |
| Pb–Se | 3.653 | 2 | 0.0049 | 0.0132 | 0.0253 | 0.0377 | 0.0563 | 0.0750 | 15% |

Where a shell is narrow, a measurement sees its thermal σ² and the static variance of its lengths added together. By kind, and split at any gap of over 0.2 Å, these are:

| Pair | Contacts in the primitive cell | Mean length (Å) | Static variance (Å²) | Thermal σ² at 20 K (Å²) | At 300 K | Range of lengths (Å) | Range of σ² at 300 K |
| --- | --- | --- | --- | --- | --- | --- | --- |
| Si–Se | 48 | 2.277 | 0.0007 | 0.0021 | 0.0030 | 2.206 to 2.335 | 0.0025 to 0.0036 |
| Ti–Se | 24 | 2.582 | 0.0125 | 0.0027 | 0.0066 | 2.395 to 2.762 | 0.0040 to 0.0108 |
| Pb–Se | 26 | 3.170 | 0.0795 | 0.0032 | 0.0187 | 2.782 to 3.653 | 0.0059 to 0.0377 |

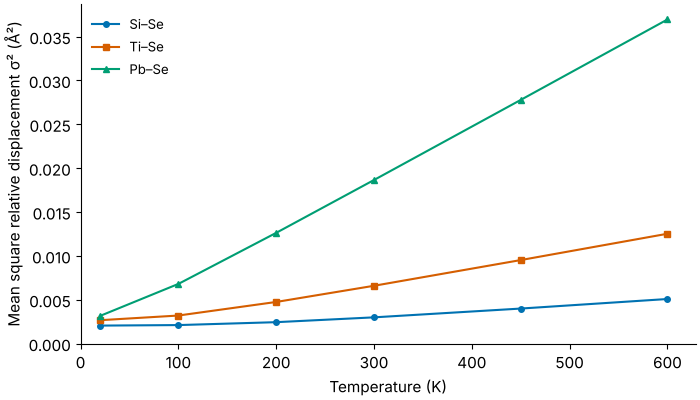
The mean σ² of each kind of near contact in S35. A stiff bond has a small value that rises slowly.

#### Pair distribution

Every pair within 13.5 Å adds a Gaussian of variance σ² at its distance. With ρᵢⱼ(r) the pairs of two elements per Å and per atom, each counted from both of its atoms, ρ the atoms per Å³ and w an element's weight, G(r) = Σ wᵢ·wⱼ·ρᵢⱼ(r)/(⟨w⟩²·r) − 4πr·ρ. Here ρ = 1/26.032. For X-rays w is taken as the atomic number, and for neutrons it is the natural element's scattering length in pymatgen's table. That length is negative for Ti, whose pairs with the other elements give negative peaks. At 300 K, in 1/Å²:

| r (Å) | X-rays | neutrons |
| --- | --- | --- |
| 1.20 | −0.58 | −0.58 |
| 1.30 | −0.63 | −0.63 |
| 1.40 | −0.68 | −0.68 |
| 1.50 | −0.72 | −0.72 |
| 1.60 | −0.77 | −0.77 |
| 1.70 | −0.82 | −0.82 |
| 1.80 | −0.87 | −0.87 |
| 1.90 | −0.92 | −0.92 |
| 2.00 | −0.97 | −0.97 |
| 2.10 | −0.98 | −0.95 |
| 2.20 | −0.03 | 0.74 |
| 2.30 | 1.08 | 2.47 |
| 2.40 | −0.47 | −1.07 |
| 2.50 | −0.71 | −1.65 |
| 2.60 | −0.58 | −1.81 |
| 2.70 | −0.37 | −1.50 |
| 2.80 | −0.05 | −0.72 |
| 2.90 | −0.13 | −0.58 |
| 3.00 | −0.48 | −0.79 |
| 3.10 | −0.64 | −0.85 |
| 3.20 | −0.47 | −0.58 |
| 3.30 | 0.04 | 0.05 |
| 3.40 | 0.81 | 1.16 |
| 3.50 | 1.33 | 2.08 |
| 3.60 | 1.24 | 2.15 |
| 3.70 | 0.99 | 1.88 |
| 3.80 | 1.08 | 1.98 |
| 3.90 | 1.29 | 2.16 |
| 4.00 | 1.11 | 1.81 |
| 4.10 | 0.51 | 0.88 |
| 4.20 | 0.04 | 0.00 |
| 4.30 | −0.11 | −0.53 |
| 4.40 | −0.15 | −0.77 |
| 4.50 | −0.18 | −0.78 |
| 4.60 | −0.27 | −0.74 |
| 4.70 | −0.44 | −0.76 |
| 4.80 | −0.62 | −0.80 |
| 4.90 | −0.66 | −0.72 |
| 5.00 | −0.66 | −0.63 |
| 5.10 | −0.85 | −0.88 |
| 5.20 | −0.99 | −1.13 |
| 5.30 | −0.98 | −1.12 |
| 5.40 | −0.92 | −0.98 |
| 5.50 | −0.79 | −0.79 |
| 5.60 | −0.66 | −0.65 |
| 5.70 | −0.39 | −0.51 |
| 5.80 | 0.05 | −0.26 |
| 5.90 | 0.47 | 0.14 |
| 6.00 | 0.87 | 0.65 |
| 6.10 | 1.24 | 1.08 |
| 6.20 | 1.26 | 1.05 |
| 6.30 | 0.90 | 0.69 |
| 6.40 | 0.52 | 0.48 |
| 6.50 | 0.27 | 0.43 |
| 6.60 | 0.07 | 0.33 |
| 6.70 | −0.09 | 0.19 |
| 6.80 | −0.10 | 0.20 |
| 6.90 | 0.12 | 0.43 |
| 7.00 | 0.44 | 0.74 |
| 7.10 | 0.72 | 1.00 |
| 7.20 | 0.83 | 1.10 |
| 7.30 | 0.74 | 0.96 |
| 7.40 | 0.54 | 0.70 |
| 7.50 | 0.26 | 0.36 |
| 7.60 | −0.04 | −0.01 |
| 7.70 | −0.35 | −0.41 |
| 7.80 | −0.61 | −0.81 |
| 7.90 | −0.76 | −1.12 |
| 8.00 | −0.77 | −1.25 |

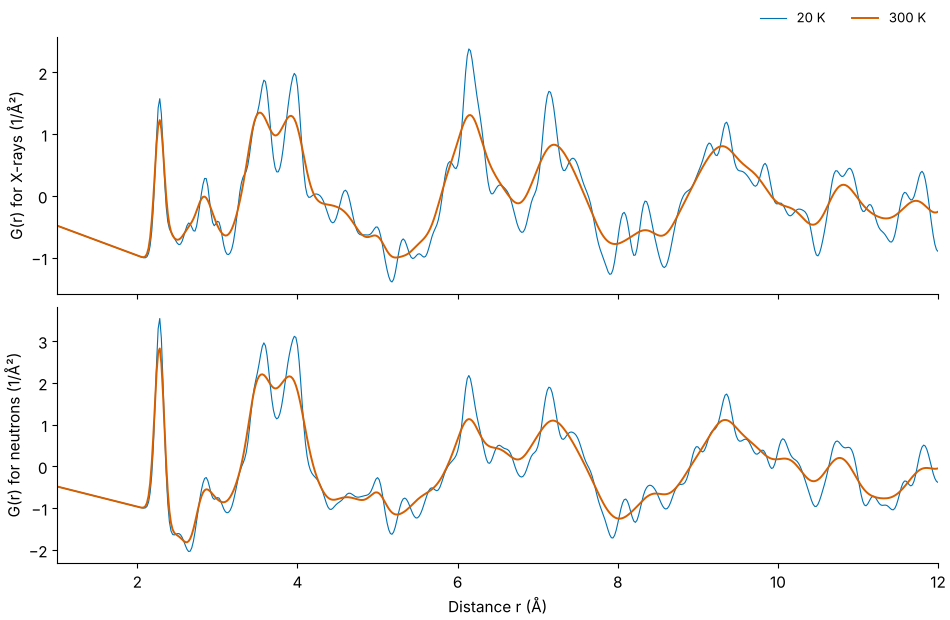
The reduced pair distribution function of S35 at 20 and 300 K, weighted for X-rays and for neutrons. The peaks' widths come from harmonic vibration alone, with no instrument's blur.

#### Kinetic energies and isotopes

An atom's kinetic energy K is half of its share of every mode's energy, and its mean force constant is its mass times its mean square angular frequency. K exceeds the classical 3kT/2 by an amount that, when hot, goes as the force constant over the mass, so among one element's sites the stiffest draws the heavy isotopes most. Modes too soft to count elsewhere are given their classical energy here. For a nominal isotope one unit heavier than the element's mean mass m, whether or not it has one, ln β = (K/kT − 3/2)/(m + 1), to first order in the mass. For the first site below at 300 K that is (49.695/25.852 − 1.5)/(28.09 + 1) = 14.52×10⁻³. Between two phases at equilibrium the difference of their 1000 ln β is the vibrational part of the fractionation, per thousand. In the heaviest elements the nucleus's size matters more.

| Element | Atoms | Nearest neighbour (Å) | K at 20 K (meV) | K at 300 K | K at 600 K | Force constant (N/m) | 1000 ln β at 300 K | At 600 K |
| --- | --- | --- | --- | --- | --- | --- | --- | --- |
| Si | 2 | 2.269 | 34.736 | 49.695 | 83.303 | 261 | 14.52 | 3.82 |
| Si | 2 | 2.267 | 34.763 | 49.731 | 83.326 | 262 | 14.57 | 3.84 |
| Si | 2 | 2.206 | 34.995 | 49.852 | 83.391 | 265 | 14.73 | 3.88 |
| Si | 2 | 2.217 | 34.915 | 49.804 | 83.365 | 264 | 14.66 | 3.86 |
| Si | 2 | 2.270 | 33.777 | 49.068 | 82.950 | 244 | 13.68 | 3.59 |
| Si | 2 | 2.261 | 33.996 | 49.221 | 83.036 | 248 | 13.89 | 3.64 |
| Ti | 2 | 2.395 | 20.526 | 42.875 | 79.652 | 160 | 3.24 | 0.83 |
| Ti | 2 | 2.414 | 20.051 | 42.685 | 79.553 | 153 | 3.09 | 0.79 |
| Se | 2 | 2.395 | 12.234 | 40.430 | 78.394 | 105 | 0.80 | 0.20 |
| Se | 2 | 2.414 | 12.445 | 40.446 | 78.402 | 106 | 0.81 | 0.20 |
| Se | 2 | 2.282 | 13.665 | 40.784 | 78.578 | 129 | 0.97 | 0.25 |
| Se | 2 | 2.287 | 13.483 | 41.094 | 78.749 | 151 | 1.12 | 0.29 |
| Se | 2 | 2.277 | 14.381 | 40.941 | 78.659 | 139 | 1.05 | 0.27 |
| Se | 2 | 2.299 | 14.488 | 41.075 | 78.731 | 148 | 1.11 | 0.28 |
| Se | 2 | 2.269 | 13.640 | 41.156 | 78.782 | 155 | 1.15 | 0.30 |
| Se | 2 | 2.263 | 14.091 | 41.235 | 78.822 | 160 | 1.19 | 0.31 |
| Se | 2 | 2.275 | 13.150 | 40.684 | 78.527 | 122 | 0.92 | 0.23 |
| Se | 2 | 2.277 | 13.780 | 41.153 | 78.779 | 155 | 1.15 | 0.30 |
| Se | 2 | 2.270 | 14.749 | 41.050 | 78.715 | 146 | 1.10 | 0.28 |
| Se | 2 | 2.279 | 13.711 | 41.090 | 78.745 | 150 | 1.12 | 0.29 |
| Se | 2 | 2.217 | 12.012 | 40.648 | 78.517 | 122 | 0.90 | 0.23 |
| Se | 2 | 2.261 | 13.262 | 40.708 | 78.542 | 124 | 0.93 | 0.24 |
| Se | 2 | 2.299 | 13.420 | 40.662 | 78.515 | 121 | 0.91 | 0.23 |
| Se | 2 | 2.267 | 13.833 | 41.051 | 78.723 | 148 | 1.10 | 0.28 |
| Se | 2 | 2.271 | 13.979 | 41.193 | 78.800 | 157 | 1.17 | 0.30 |
| Se | 2 | 2.206 | 12.169 | 40.597 | 78.491 | 118 | 0.88 | 0.23 |
| Pb | 2 | 2.851 | 5.807 | 39.141 | 77.738 | 60 | 0.07 | 0.02 |
| Pb | 2 | 2.782 | 5.830 | 39.154 | 77.745 | 62 | 0.07 | 0.02 |

### Limits

As a test, six supercells were drawn from the harmonic phonons' own distribution of displacements, with zero-point motion. This is the rms force that the harmonic constants miss in them, as a share of the whole, at the first of 100, 300 and 600 K where it passes 40%. The test's supercell is smaller than the phonons', and has harmonic constants of its own. A large share need not shift an element's mean frequency much.

| T (K) | All atoms of S35 | Si | Ti | Se | Pb |
| --- | --- | --- | --- | --- | --- |
| 600 | 30% | 27% | 36% | 30% | 45% |

The motion is harmonic, so the peaks are symmetric. These values have no error bar of their own. For Pb in S35 45% of the rms force isn't harmonic at 600 K, so that element's motion is rough from there. No separate long-range electric term is added to the phonons, so the splitting of longitudinal from transverse optical modes is missing at Γ and rough near it.

## Optical properties of TiSi3PbSe9 in polymorph S35

It is one ordered structure, in space group P-1.

#### Set-up

The cell has 56 atoms, and these vectors in Å, which fix the axes x, y and z and all fractional coordinates: a₁ = (6.1743, 0.0294, 0.0000); a₂ = (-2.2203, 14.3393, 0.0202); a₃ = (-1.1084, -1.7071, 16.8816). The ground state is that of r²SCAN+rVV10 in VASP, at 600 eV on a 3×2×1 mesh, with 376 valence electrons.

```
       N       E                     dE             d eps       ncg     rms          rms(c)
DAV:   1    -0.934033501479E+03   -0.93403E+03   -0.12598E+01  3248   0.233E+01    0.101E+01
DAV:   2    -0.935578725179E+03   -0.15452E+01   -0.11789E+01  3176   0.349E+01    0.148E+01
DAV:   3    -0.931983297576E+03    0.35954E+01   -0.71140E+00  3048   0.260E+01    0.547E+00
DAV:   4    -0.931802459521E+03    0.18084E+00   -0.71674E-01  3264   0.366E+00    0.387E+00
DAV:   5    -0.931786881046E+03    0.15578E-01   -0.73884E-01  3528   0.540E+00    0.224E+00
DAV:   6    -0.931725145258E+03    0.61736E-01   -0.13652E-01  3168   0.316E+00    0.448E-01
DAV:   7    -0.931728226450E+03   -0.30812E-02   -0.50866E-02  3448   0.102E+00    0.228E-01
DAV:   8    -0.931727888790E+03    0.33766E-03   -0.46730E-03  3152   0.371E-01    0.851E-02
DAV:   9    -0.931727864940E+03    0.23850E-04   -0.86257E-04  3312   0.126E-01    0.232E-02
DAV:  10    -0.931727875417E+03   -0.10477E-04   -0.79245E-05  2216   0.455E-02
   1 F= -.93172788E+03 E0= -.93172788E+03  d E =-.455781E-82
```

Its density was then held while many empty bands were found on other meshes. ε₂ is the sum of the squared dipoles of all the vertical transitions at each energy, broadened by Gaussians of 0.1 eV, since tetrahedra need too much memory in so large a cell. This treats electrons and holes as independent, so it has no excitons, no local fields and no transitions that need a phonon. These are the optical run's main settings.

```
ENCUT = 600
NBANDS = 597
ISMEAR = 0
SIGMA = 0.1
METAGGA = R2SCAN
LUSE_VDW = True
BPARAM = 11.95
CPARAM = 0.0093
ICHARG = 11
LOPTICS = True
OMEGAMAX = 120
NEDOS = 12001
CSHIFT = 1e-06
```

#### Convergence

Both meshes are moved off Γ by half a step, along each axis that has more than one point. A point that lies right on a light band's edge gives that edge too much weight, and here the edge is at Γ.

On the 4×1×1 mesh VASP's real part begins with the static tensor:

```
  frequency dependent      REAL DIELECTRIC FUNCTION (independent particle, no local field effects) density-density
     E(ev)        X           Y           Z
    0.000000    9.655997    8.183288    8.418295
```

On the 5×2×2 mesh VASP's real part begins with the static tensor:

```
  frequency dependent      REAL DIELECTRIC FUNCTION (independent particle, no local field effects) density-density
     E(ev)        X           Y           Z
    0.000000    9.865180    8.020609    8.402265
```

| Mesh | Distinct points | Bands | Complete to (eV) | Least direct gap (eV) | ε₁(0) along x | Along y | Along z | Mean |
| --- | --- | --- | --- | --- | --- | --- | --- | --- |
| 4×1×1 | 2 | 608 | 22.27 | 0.985 | 9.650 | 8.180 | 8.415 | 8.748 |
| 5×2×2 | 10 | 608 | 22.27 | 0.972 | 9.859 | 8.017 | 8.399 | 8.758 |

A run is complete up to its top band's lowest level, measured from the valence top. VASP rounds the number of bands up to suit its processors, so two meshes can have unlike numbers. The finer mesh is the one used from here on. As a check, the static limit was also summed directly from the dipoles at the mesh's points, as ε = 1 + (8π e²/V) Σ w r²/ΔE, where r² is the squared dipole as a mean over x, y and z, with e² = 14.400 eV Å, V = 1495.93 Å³ and w each point's weight with its spins. That gives 8.758, against 8.763 from VASP. Up to 20 eV, where both runs are complete, this sum is 8.703 on the coarser mesh and 8.713 on the finer. The table shows how this sum and the oscillator strengths build up with the transitions' energy.

| Up to (eV) | ε₁(0) so far | Electrons' worth of strength |
| --- | --- | --- |
| 1 | 1.002 | 0.00 |
| 2 | 2.114 | 3.01 |
| 3 | 3.096 | 9.83 |
| 4 | 4.317 | 26.28 |
| 5 | 5.546 | 53.31 |
| 6 | 6.494 | 84.17 |
| 7 | 7.136 | 113.41 |
| 8 | 7.611 | 142.22 |
| 10 | 8.200 | 192.89 |
| 12 | 8.480 | 228.84 |
| 14 | 8.597 | 249.84 |
| 16 | 8.657 | 264.22 |
| 18 | 8.691 | 274.84 |
| 20 | 8.713 | 283.36 |
| 22 | 8.729 | 291.07 |
| 24 | 8.736 | 295.22 |
| 26 | 8.739 | 297.33 |
| 28 | 8.741 | 298.52 |
| 30 | 8.742 | 299.62 |
| all | 8.758 | 323.23 |

A complete set of bands would give about the cell's 376 electrons, so 53 are missing, all in transitions above 22.27 eV. One electron's strength at the energy ΔE adds (4π e² ħ²/mV)/ΔE² = 0.92 eV²/ΔE² to the static permittivity. So the permittivity here is too low, by at most 53 × 0.92/22.27² = 0.10, and by less as far as those transitions lie higher.

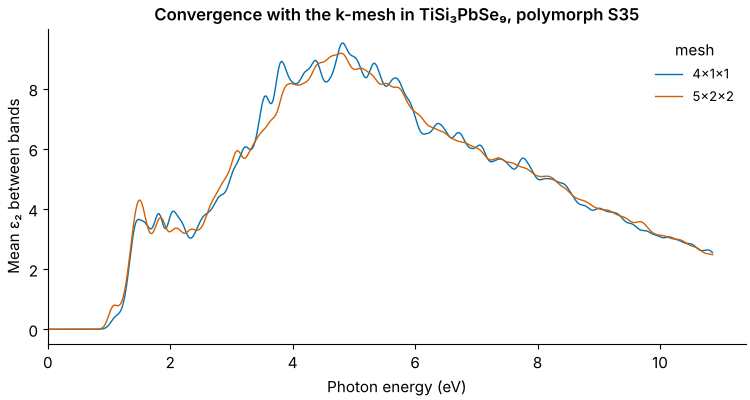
The mean ε₂ of transitions between bands on each k-mesh, as calculated, with no shift and no further smoothing.

#### The gap

The band edges were sought on the finer mesh and in a further run at the held density, at Γ and at the band edges' own points. These are VASP's levels in eV round the gap, where the edges and the least direct gap lie.

```
 k-point     2 :       0.0000    0.0000    0.5000
  band No.  band energies     occupation
    187       2.2402      2.00000
    188       2.3668      2.00000
    189       3.2275      0.00000
    190       3.3096      0.00000
 k-point     3 :       0.2500    0.0000    0.5000
  band No.  band energies     occupation
    187       2.0812      2.00000
    188       2.1233      2.00000
    189       3.1969      0.00000
    190       3.3048      0.00000
 k-point     4 :       0.0000    0.0000    0.0000
  band No.  band energies     occupation
    187       2.2468      2.00000
    188       2.3666      2.00000
    189       3.2272      0.00000
    190       3.3045      0.00000
```

So r²SCAN+rVV10 has the valence top at (0, 0, 0.5) and the conduction bottom at (0.25, 0, 0.5), and its gap is 3.1969 − 2.3668 = 0.830 eV. The least direct gap is 0.861 eV, at Γ.

A semilocal functional tends to make gaps too narrow, so the levels were calculated again in the hybrid HSE06. A gap needs fewer k-points than a spectrum does. It was run at 500 eV on a 3×2×1 mesh, with the band edges' own points added at no weight where the mesh lacks them. r²SCAN was run first with the same settings and no rVV10, to give the starting orbitals and a gap to compare with.

```
 k-point     1 :       0.0000    0.0000    0.0000
  band No.  band energies     occupation
    187       2.2580      2.00000
    188       2.3759      2.00000
    189       3.2451      0.00000
    190       3.3201      0.00000
 k-point     6 :       0.2500    0.0000    0.5000
  band No.  band energies     occupation
    187       2.0918      2.00000
    188       2.1341      2.00000
    189       3.2156      0.00000
    190       3.3207      0.00000
```

Its gap is 3.2156 − 2.3759 = 0.840 eV, and its least direct gap among these few points 0.869 eV. The hybrid then took these settings and cycles.

```
ENCUT = 500
NBANDS = 224
GGA = PE
LHFCALC = True
HFSCREEN = 0.20787
PRECFOCK = Fast
```

```
       N       E                     dE             d eps       ncg     rms          rms(c)
DAV:   1    -0.333884068875E+03   -0.33388E+03   -0.17303E+01  4768   0.279E+01    0.435E+00
DAV:   2    -0.333610767957E+03    0.27330E+00   -0.79658E-01  4880   0.643E+00    0.305E+00
DAV:   3    -0.333536776215E+03    0.73992E-01   -0.38013E-01  4888   0.377E+00    0.231E+00
DAV:   4    -0.333488672339E+03    0.48104E-01   -0.95678E-02  4760   0.199E+00    0.164E+00
DAV:   5    -0.333474604351E+03    0.14068E-01   -0.43565E-02  4608   0.115E+00    0.118E+00
DAV:   6    -0.333471278930E+03    0.33254E-02   -0.12493E-02  3584   0.679E-01    0.874E-01
DAV:   7    -0.333468748950E+03    0.25300E-02   -0.45534E-03  2776   0.499E-01    0.642E-01
DAV:   8    -0.333468161946E+03    0.58700E-03   -0.26788E-03  2184   0.278E-01    0.477E-01
DAV:   9    -0.333467716068E+03    0.44588E-03   -0.88770E-04  1720   0.326E-01
   1 F= -.33346772E+03 E0= -.33346772E+03  d E =-.100455E-36
```

These are its levels at every point that was run.

```
 k-point     1 :       0.0000    0.0000    0.0000
  band No.  band energies     occupation
    187       2.0091      2.00000
    188       2.1570      2.00000
    189       3.5562      0.00000
    190       3.6534      0.00000
 k-point     2 :       0.3333    0.0000    0.0000
  band No.  band energies     occupation
    187       1.7632      2.00000
    188       1.8287      2.00000
    189       3.5174      0.00000
    190       3.6148      0.00000
 k-point     3 :       0.0000    0.5000    0.0000
  band No.  band energies     occupation
    187       2.0666      2.00000
    188       2.0833      2.00000
    189       3.5803      0.00000
    190       3.6081      0.00000
 k-point     4 :       0.3333    0.5000    0.0000
  band No.  band energies     occupation
    187       1.7570      2.00000
    188       1.8308      2.00000
    189       3.5514      0.00000
    190       3.5816      0.00000
 k-point     5 :       0.0000    0.0000    0.5000
  band No.  band energies     occupation
    187       2.0039      2.00000
    188       2.1597      2.00000
    189       3.5560      0.00000
    190       3.6597      0.00000
 k-point     6 :       0.2500    0.0000    0.5000
  band No.  band energies     occupation
    187       1.8182      2.00000
    188       1.8695      2.00000
    189       3.5129      0.00000
    190       3.6499      0.00000
```

The valence top lies at (0, 0, 0.5) and the conduction bottom at (0.25, 0, 0.5), so the gap is 3.5129 − 2.1597 = 1.353 eV. Among these points the least direct gap is 1.396 eV, at (0, 0, 0.5). At the same settings the hybrid thus changes the gap by +0.513 eV. Those settings, with no rVV10, a lower cutoff and fewer points, take the gap from r²SCAN+rVV10's 0.830 to 0.840 eV, which no error bar here covers. Against the gap of the spectrum's own bands, HSE06's lies 1.3532 − 0.8301 = 0.5231 eV higher. Moving all their empty levels up by that puts their least direct gap at 0.861 + 0.523 = 1.38 eV.

For an error bar both were run again on a 2×1×1 mesh. First r²SCAN, then HSE06:

```
 k-point     3 :       0.0000    0.0000    0.5000
  band No.  band energies     occupation
    187       2.2525      2.00000
    188       2.3769      2.00000
    189       3.2467      0.00000
    190       3.3266      0.00000
 k-point     4 :       0.2500    0.0000    0.5000
  band No.  band energies     occupation
    187       2.0932      2.00000
    188       2.1356      2.00000
    189       3.2171      0.00000
    190       3.3223      0.00000
```

```
 k-point     3 :       0.0000    0.0000    0.5000
  band No.  band energies     occupation
    187       1.9973      2.00000
    188       2.1528      2.00000
    189       3.5603      0.00000
    190       3.6645      0.00000
 k-point     4 :       0.2500    0.0000    0.5000
  band No.  band energies     occupation
    187       1.8219      2.00000
    188       1.8736      2.00000
    189       3.5103      0.00000
    190       3.6474      0.00000
```

Here the gaps are 3.2171 − 2.3769 = 0.840 eV and 3.5103 − 2.1528 = 1.357 eV, so the hybrid's change is +0.517 eV. HSE06's gaps on the two meshes differ by |1.3532 − 1.3575| = 0.0043 eV.

Heavy atoms' orbitals make up part of the band edges, so r²SCAN was also run with spinors and spin–orbit coupling, self-consistently on a 2×1×1 mesh with the band edges' own points added. Without the coupling it gave edges that are already printed above. These are the edges with it, where each level holds one electron.

```
 k-point     1 :       0.0000    0.0000    0.0000
  band No.  band energies     occupation
    373       2.2697      1.00000
    374       2.2697      1.00000
    375       2.4029      1.00000
    376       2.4029      1.00000
    377       3.2426      0.00000
    378       3.2426      0.00000
    379       3.3194      0.00000
    380       3.3194      0.00000
 k-point     4 :       0.2500    0.0000    0.5000
  band No.  band energies     occupation
    373       2.0930      1.00000
    374       2.0930      1.00000
    375       2.1523      1.00000
    376       2.1523      1.00000
    377       3.2125      0.00000
    378       3.2125      0.00000
    379       3.3221      0.00000
    380       3.3221      0.00000
```

The gap goes from 3.2171 − 2.3769 = 0.840 eV to 3.2125 − 2.4029 = 0.810 eV, a change of -0.031 eV. Added to HSE06's gap, that gives 1.32 eV. The spectrum below leaves the coupling out.

#### Which transitions are allowed

A transition's oscillator strength along an axis is f = ΔE |r|² / (ħ²/2m), with r the dipole between its two states, read from VASP's file WAVEDER. It is added up over degenerate levels, for one spin. ħ²/2m is 3.810 eV Å². Here and below, physical constants are CODATA's. V1 is the highest filled band and C1 the lowest empty one. Here a transition counts as allowed if f reaches 0.05 along some axis, as forbidden if it stays under 0.001, and as weak in between. These are the lowest at the points of the further run, among those from at most the 11 highest filled bands to at most the 7 lowest empty ones, with r²SCAN+rVV10's own energies.

At (-0.1, 0.25, 0.25):

| ΔE (eV) | From | To | r² along x, y, z (Å²) | f along x | f along y | f along z | Kind |
| --- | --- | --- | --- | --- | --- | --- | --- |
| 0.972 | V1 (Se p 84% and Ti d 10%) | C1 (Ti d 84%) | 0.0313, 0.0186, 0.0167 | 0.0080 | 0.0047 | 0.0043 | weak |
| 1.045 | V1 (Se p 84% and Ti d 10%) | C2 (Ti d 84%) | 0.2111, 0.0012, 0.0505 | 0.0579 | 0.0003 | 0.0139 | allowed |
| 1.061 | V2 (Se p 84%) | C1 (Ti d 84%) | 0.3379, 0.1921, 0.0002 | 0.0941 | 0.0535 | 0.0000 | allowed |
| 1.134 | V2 (Se p 84%) | C2 (Ti d 84%) | 0.0767, 0.0108, 0.0040 | 0.0228 | 0.0032 | 0.0012 | weak |
| 1.209 | V3 (Se p 85%) | C1 (Ti d 84%) | 0.0862, 0.0093, 0.0041 | 0.0273 | 0.0029 | 0.0013 | weak |
| 1.257 | V4 (Se p 89%) | C1 (Ti d 84%) | 0.1940, 0.0059, 0.0461 | 0.0640 | 0.0019 | 0.0152 | allowed |
| 1.282 | V3 (Se p 85%) | C2 (Ti d 84%) | 0.0100, 0.0008, 0.0070 | 0.0034 | 0.0003 | 0.0024 | weak |
| 1.299 | V5 (Se p 89%) | C1 (Ti d 84%) | 0.0206, 0.0007, 0.0171 | 0.0070 | 0.0002 | 0.0058 | weak |
| 1.301 | V1 (Se p 84% and Ti d 10%) | C3 (Ti d 85%) | 0.1431, 0.0191, 0.0093 | 0.0489 | 0.0065 | 0.0032 | weak |
| 1.324 | V1 (Se p 84% and Ti d 10%) | C4 (Ti d 86%) | 0.2106, 0.0101, 0.0525 | 0.0732 | 0.0035 | 0.0182 | allowed |
| 1.326 | V6 (Se p 87%) | C1 (Ti d 84%) | 0.0157, 0.0097, 0.0325 | 0.0055 | 0.0034 | 0.0113 | weak |
| 1.330 | V4 (Se p 89%) | C2 (Ti d 84%) | 0.0630, 0.0049, 0.0536 | 0.0220 | 0.0017 | 0.0187 | weak |

At (0, 0, 0.5):

| ΔE (eV) | From | To | r² along x, y, z (Å²) | f along x | f along y | f along z | Kind |
| --- | --- | --- | --- | --- | --- | --- | --- |
| 0.861 | V1 (Se p 82% and Ti d 12%) | C1 (Ti d 84%) | 0.0000, 0.0000, 0.0000 | 0.0000 | 0.0000 | 0.0000 | forbidden |
| 0.943 | V1 (Se p 82% and Ti d 12%) | C2 (Ti d 85%) | 2.0448, 0.0003, 0.1435 | 0.5060 | 0.0001 | 0.0355 | allowed |
| 0.987 | V2 (Se p 86%) | C1 (Ti d 84%) | 2.5212, 0.2102, 0.0066 | 0.6533 | 0.0545 | 0.0017 | allowed |
| 1.069 | V2 (Se p 86%) | C2 (Ti d 85%) | 0.0000, 0.0000, 0.0000 | 0.0000 | 0.0000 | 0.0000 | forbidden |
| 1.198 | V1 (Se p 82% and Ti d 12%) | C3 (Ti d 86%) | 0.0000, 0.0000, 0.0000 | 0.0000 | 0.0000 | 0.0000 | forbidden |
| 1.203 | V3 (Se p 85%) | C1 (Ti d 84%) | 0.0000, 0.0000, 0.0000 | 0.0000 | 0.0000 | 0.0000 | forbidden |
| 1.223 | V4 (Se p 92%) | C1 (Ti d 84%) | 0.0372, 0.0008, 0.0666 | 0.0120 | 0.0003 | 0.0214 | weak |
| 1.252 | V1 (Se p 82% and Ti d 12%) | C4 (Ti d 86%) | 0.0054, 0.0000, 0.0121 | 0.0018 | 0.0000 | 0.0040 | weak |
| 1.285 | V3 (Se p 85%) | C2 (Ti d 85%) | 0.2824, 0.0426, 0.0007 | 0.0952 | 0.0144 | 0.0002 | allowed |
| 1.292 | V5 (Se p 90%) | C1 (Ti d 84%) | 0.0000, 0.0000, 0.0000 | 0.0000 | 0.0000 | 0.0000 | forbidden |
| 1.297 | V6 (Se p 89%) | C1 (Ti d 84%) | 0.0930, 0.0009, 0.0109 | 0.0317 | 0.0003 | 0.0037 | weak |
| 1.305 | V4 (Se p 92%) | C2 (Ti d 85%) | 0.0000, 0.0000, 0.0000 | 0.0000 | 0.0000 | 0.0000 | forbidden |

At (0.25, 0, 0.5):

| ΔE (eV) | From | To | r² along x, y, z (Å²) | f along x | f along y | f along z | Kind |
| --- | --- | --- | --- | --- | --- | --- | --- |
| 1.074 | V1 (Se p 86%) | C1 (Ti d 83%) | 0.0474, 0.0365, 0.0075 | 0.0134 | 0.0103 | 0.0021 | weak |
| 1.116 | V2 (Se p 86%) | C1 (Ti d 83%) | 0.1679, 0.0173, 0.0001 | 0.0492 | 0.0051 | 0.0000 | weak |
| 1.182 | V1 (Se p 86%) | C2 (Ti d 85%) | 0.1961, 0.0243, 0.0045 | 0.0608 | 0.0076 | 0.0014 | allowed |
| 1.214 | V3 (Se p 85%) | C1 (Ti d 83%) | 0.0067, 0.0332, 0.0097 | 0.0021 | 0.0106 | 0.0031 | weak |
| 1.224 | V2 (Se p 86%) | C2 (Ti d 85%) | 0.0804, 0.0003, 0.0153 | 0.0258 | 0.0001 | 0.0049 | weak |
| 1.229 | V4 (Se p 89%) | C1 (Ti d 83%) | 0.0010, 0.0008, 0.0024 | 0.0003 | 0.0002 | 0.0008 | forbidden |
| 1.268 | V5 (Se p 93%) | C1 (Ti d 83%) | 0.0251, 0.0038, 0.0043 | 0.0084 | 0.0013 | 0.0014 | weak |
| 1.282 | V6 (Se p 90%) | C1 (Ti d 83%) | 0.0234, 0.0107, 0.0005 | 0.0079 | 0.0036 | 0.0002 | weak |
| 1.322 | V3 (Se p 85%) | C2 (Ti d 85%) | 0.0617, 0.1059, 0.0440 | 0.0214 | 0.0368 | 0.0153 | weak |
| 1.337 | V4 (Se p 89%) | C2 (Ti d 85%) | 0.0008, 0.0695, 0.0128 | 0.0003 | 0.0244 | 0.0045 | weak |
| 1.355 | V7 (Se p 91%) | C1 (Ti d 83%) | 0.0248, 0.0468, 0.0701 | 0.0088 | 0.0167 | 0.0249 | weak |
| 1.369 | V1 (Se p 86%) | C3 (Ti d 87%) | 0.0295, 0.0468, 0.0022 | 0.0106 | 0.0168 | 0.0008 | weak |

At Γ:

| ΔE (eV) | From | To | r² along x, y, z (Å²) | f along x | f along y | f along z | Kind |
| --- | --- | --- | --- | --- | --- | --- | --- |
| 0.861 | V1 (Se p 83% and Ti d 11%) | C1 (Ti d 84%) | 0.0000, 0.0000, 0.0000 | 0.0000 | 0.0000 | 0.0000 | forbidden |
| 0.938 | V1 (Se p 83% and Ti d 11%) | C2 (Ti d 85%) | 1.7634, 0.0028, 0.0343 | 0.4341 | 0.0007 | 0.0085 | allowed |
| 0.980 | V2 (Se p 86%) | C1 (Ti d 84%) | 2.1599, 0.1900, 0.0000 | 0.5558 | 0.0489 | 0.0000 | allowed |
| 1.058 | V2 (Se p 86%) | C2 (Ti d 85%) | 0.0000, 0.0000, 0.0000 | 0.0000 | 0.0000 | 0.0000 | forbidden |
| 1.180 | V3 (Se p 86%) | C1 (Ti d 84%) | 0.0000, 0.0000, 0.0000 | 0.0000 | 0.0000 | 0.0000 | forbidden |
| 1.205 | V1 (Se p 83% and Ti d 11%) | C3 (Ti d 85%) | 0.0000, 0.0000, 0.0000 | 0.0000 | 0.0000 | 0.0000 | forbidden |
| 1.251 | V4 (Se p 91%) | C1 (Ti d 84%) | 0.0000, 0.0000, 0.0000 | 0.0000 | 0.0000 | 0.0000 | forbidden |
| 1.255 | V1 (Se p 83% and Ti d 11%) | C4 (Ti d 86%) | 0.0053, 0.0002, 0.0125 | 0.0017 | 0.0001 | 0.0041 | weak |
| 1.257 | V3 (Se p 86%) | C2 (Ti d 85%) | 0.2083, 0.0644, 0.0000 | 0.0687 | 0.0212 | 0.0000 | allowed |
| 1.260 | V5 (Se p 90%) | C1 (Ti d 84%) | 0.0072, 0.0094, 0.0040 | 0.0024 | 0.0031 | 0.0013 | weak |
| 1.325 | V2 (Se p 86%) | C3 (Ti d 85%) | 0.0005, 0.0004, 0.0138 | 0.0002 | 0.0001 | 0.0048 | weak |
| 1.328 | V4 (Se p 91%) | C2 (Ti d 85%) | 0.1635, 0.0009, 0.0012 | 0.0570 | 0.0003 | 0.0004 | allowed |

The lowest transition, at (0, 0, 0.5), goes from Se p 82% and Ti d 12% to Ti d 84%. It is forbidden. The lowest allowed one at the points listed lies 0.077 eV higher, at Γ.

#### The spectrum

These are rows of VASP's imaginary part, every 0.1 eV and then every 0.5, on the 5×2×2 mesh, from just under the gap, before any shift.

```
  frequency dependent IMAGINARY DIELECTRIC FUNCTION (independent particle, no local field effects) density-density
     E(ev)      X         Y         Z
    0.600000    0.000000    0.000000    0.000000
    0.700000    0.000015    0.000007    0.000006
    0.800000    0.002645    0.000957    0.000685
    0.900000    0.116320    0.033854    0.015519
    1.000000    1.013617    0.296044    0.080515
    1.100000    1.756710    0.599157    0.126073
    1.200000    1.647088    0.761180    0.299374
    1.300000    3.462461    1.172449    0.914740
    1.400000    6.597638    1.927851    1.872347
    1.500000    7.772150    2.545537    2.607373
    1.600000    5.562821    2.656897    2.694344
    1.700000    4.050873    2.864589    2.655168
    1.800000    4.225884    3.863636    2.800085
    1.900000    4.357592    3.504083    2.827842
    2.000000    4.105817    2.629649    2.982045
    2.100000    4.277918    2.570463    3.189907
    2.200000    4.007538    2.551976    3.078109
    2.300000    4.207248    2.757140    2.830814
    2.400000    4.290368    2.835337    2.822125
    2.500000    4.166395    2.884068    3.063235
    2.600000    4.907252    2.981745    3.583382
    2.700000    5.674035    2.951062    4.244700
    2.800000    5.979332    3.090975    5.022624
    2.900000    6.600460    3.037362    5.436703
    3.000000    7.655150    3.086380    5.721844
    3.100000    8.448321    3.510937    5.834745
    3.200000    7.391174    3.699233    6.026251
    3.300000    7.351333    4.022800    6.395943
    3.400000    8.243749    4.126733    6.513543
    3.500000    8.496805    4.228281    6.995021
    3.600000    8.327042    4.640887    7.520011
    3.700000    8.149339    5.211119    7.815154
    3.800000    8.442103    5.854826    8.504431
    3.900000    9.212306    6.386148    8.764810
    4.000000    9.272995    6.795051    8.379157
    4.100000    8.982126    7.065703    8.336461
    4.200000    8.957195    7.620472    8.073425
    4.300000    9.395944    7.821737    8.126417
    4.400000    9.748909    8.085641    8.486054
    4.500000    9.378761    8.808389    8.453841
    4.600000    8.897063    9.460546    8.827481
    4.700000    9.037210    9.481031    8.835103
    4.800000    9.441628    9.355180    8.737057
    4.900000    9.087110    9.169006    8.485334
    5.000000    8.554430    9.149344    8.255557
    5.100000    8.474296    9.138804    8.407847
    5.200000    8.341915    9.144631    8.304416
    5.300000    8.227026    8.859745    8.287511
    5.400000    7.618257    8.715187    8.314238
    5.500000    7.289948    8.621260    8.645677
    5.600000    7.077875    8.546680    8.669178
    5.700000    7.188622    8.511878    8.406425
    5.800000    7.121611    8.229273    8.203435
    5.900000    6.671541    7.882239    7.806564
    6.000000    6.361974    7.825191    7.470583
    6.100000    6.210772    7.617669    7.366626
    6.200000    5.930957    7.451318    7.053829
    6.300000    5.891367    7.338266    6.835274
    6.400000    5.984097    7.069729    6.745788
    6.500000    5.934478    6.880289    6.711218
    6.600000    5.756037    6.679631    6.610147
    6.700000    5.522261    6.731074    6.539388
    6.800000    5.506066    6.691869    6.439105
    6.900000    5.334578    6.589425    6.417099
    7.000000    5.369826    6.447899    6.278748
    7.100000    5.193296    6.326238    6.147480
    7.200000    4.934350    6.260453    5.787131
    7.300000    4.871017    6.467651    5.636297
    7.400000    4.863972    6.335420    5.832057
    7.500000    4.743652    6.155839    5.793354
    7.600000    4.668380    6.313902    5.573327
    7.700000    4.597356    6.353209    5.315331
    7.800000    4.596365    6.258684    5.244466
    7.900000    4.569475    5.844028    5.276906
    8.000000    4.392575    5.690232    5.232924
    8.100000    4.429379    5.597651    5.207856
    8.200000    4.678783    5.404438    5.160625
    8.300000    4.634661    5.158296    5.000257
    8.400000    4.436297    4.984495    4.826892
    8.500000    4.387626    4.712334    4.671951
    8.600000    4.301241    4.422689    4.497132
    8.700000    4.251660    4.314994    4.379896
    8.800000    4.171405    4.331443    4.195650
    8.900000    4.034418    4.357954    3.885690
    9.000000    3.881802    4.397725    3.752049
    9.100000    3.840802    4.303708    3.775955
    9.200000    3.755693    4.220366    3.772933
    9.300000    3.654947    4.213477    3.573262
    9.400000    3.592086    4.170709    3.456800
    9.500000    3.488486    3.932307    3.421582
    9.600000    3.428702    3.733694    3.489621
    9.700000    3.453677    3.715964    3.520312
    9.800000    3.313840    3.540933    3.275427
    9.900000    3.156039    3.352990    3.075615
   10.000000    3.115654    3.319891    2.956270
   10.100000    3.119003    3.224836    2.908379
   10.200000    3.046433    3.076604    2.920207
   10.300000    3.023045    3.002831    2.954603
   10.400000    2.932007    2.836954    2.939374
   10.500000    2.786298    2.713079    2.868633
   10.600000    2.701231    2.721725    2.707724
   10.700000    2.567800    2.600332    2.548649
   10.800000    2.535601    2.478175    2.511574
   11.000000    2.434534    2.313666    2.373263
   11.500000    2.068864    1.966726    1.966255
   12.000000    1.774311    1.549652    1.619894
   12.500000    1.468266    1.283766    1.379894
   13.000000    1.202533    1.057236    1.126133
   13.500000    1.061258    0.883104    0.975963
   14.000000    0.930328    0.803995    0.935853
   14.500000    0.831368    0.716610    0.804528
   15.000000    0.687451    0.648246    0.668363
   15.500000    0.639073    0.605670    0.613877
   16.000000    0.578923    0.538398    0.561322
   16.500000    0.529960    0.504540    0.494428
   17.000000    0.443049    0.444397    0.446933
   17.500000    0.396065    0.410292    0.407473
   18.000000    0.360902    0.352554    0.358397
   18.500000    0.325161    0.334086    0.337861
   19.000000    0.291277    0.285979    0.293287
   19.500000    0.375010    0.381955    0.378721
   20.000000    0.293085    0.320336    0.307663
   20.500000    0.287493    0.301869    0.296148
   21.000000    0.272601    0.280723    0.288464
   21.500000    0.251266    0.255756    0.259682
   22.000000    0.182993    0.195436    0.186833
```

Every transition under 30 eV was moved up by the 0.523 eV that brings the gap to HSE06's, with its dipole kept, and ε₁ was found again. That takes the mean static permittivity from 8.76 to 7.80, with principal values from 7.17 to 8.79.

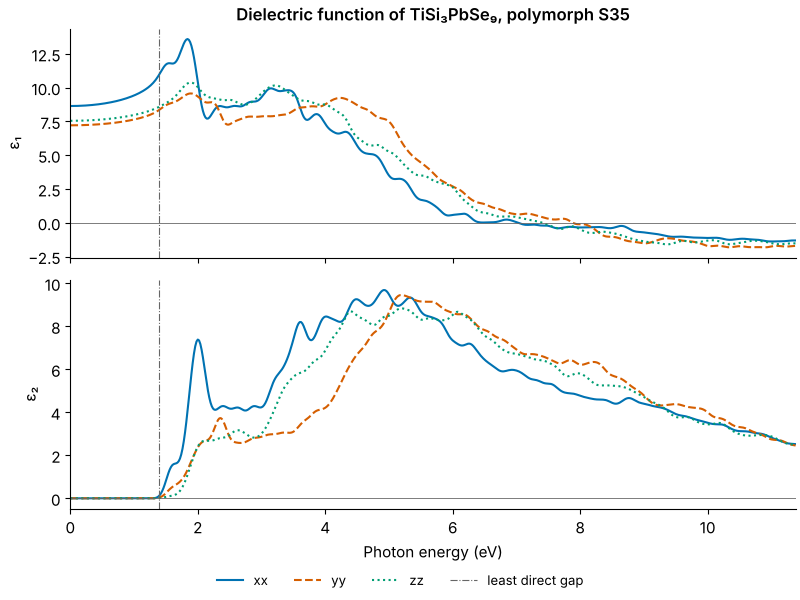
The real (top) and imaginary (bottom) diagonal parts of the dielectric tensor from independent transitions in r²SCAN+rVV10, moved up by 0.52 eV to HSE06's gap, smoothed by 0.05 eV.

The table gives the tensor that results, in the axes above, each value as a mean over 0.02 eV. The complex index is n + ik = √ε, the absorption coefficient is α = 4πk/λ, and the reflectance face on is |(√ε − 1)/(√ε + 1)|². In the table n, k and α are those of the mean of the tensor's diagonal, and R is the mean over its three principal polarisations.

| Energy (eV) | ε₁ xx | ε₁ yy | ε₁ zz | ε₁ xy | ε₁ xz | ε₁ yz | ε₂ xx | ε₂ yy | ε₂ zz | ε₂ xy | ε₂ xz | ε₂ yz | n | k | α (1/µm) | R (%) |
| --- | --- | --- | --- | --- | --- | --- | --- | --- | --- | --- | --- | --- | --- | --- | --- | --- |
| 0.0 | 8.64 | 7.21 | 7.55 | 0.24 | -0.38 | -0.03 | 0.00 | 0.00 | 0.00 | 0.00 | 0.00 | 0.00 | 2.793 | 0.000 | 0.00 | 22.3 |
| 0.4 | 8.75 | 7.27 | 7.61 | 0.25 | -0.39 | -0.04 | 0.00 | 0.00 | 0.00 | 0.00 | 0.00 | 0.00 | 2.806 | 0.000 | 0.00 | 22.5 |
| 0.5 | 8.81 | 7.31 | 7.64 | 0.25 | -0.40 | -0.04 | 0.00 | 0.00 | 0.00 | 0.00 | 0.00 | 0.00 | 2.814 | 0.000 | 0.00 | 22.6 |
| 0.6 | 8.88 | 7.35 | 7.69 | 0.26 | -0.41 | -0.05 | 0.00 | 0.00 | 0.00 | 0.00 | 0.00 | 0.00 | 2.824 | 0.000 | 0.00 | 22.7 |
| 0.7 | 8.98 | 7.40 | 7.74 | 0.27 | -0.42 | -0.05 | 0.00 | 0.00 | 0.00 | 0.00 | 0.00 | 0.00 | 2.836 | 0.000 | 0.00 | 22.8 |
| 0.8 | 9.10 | 7.47 | 7.81 | 0.28 | -0.44 | -0.06 | 0.00 | 0.00 | 0.00 | 0.00 | 0.00 | 0.00 | 2.850 | 0.000 | 0.00 | 23.0 |
| 0.9 | 9.24 | 7.55 | 7.89 | 0.30 | -0.46 | -0.06 | 0.00 | 0.00 | 0.00 | 0.00 | 0.00 | 0.00 | 2.868 | 0.000 | 0.00 | 23.2 |
| 1.0 | 9.42 | 7.64 | 7.98 | 0.32 | -0.49 | -0.07 | 0.00 | 0.00 | 0.00 | 0.00 | 0.00 | 0.00 | 2.889 | 0.000 | 0.00 | 23.5 |
| 1.1 | 9.64 | 7.75 | 8.09 | 0.35 | -0.52 | -0.08 | 0.00 | 0.00 | 0.00 | 0.00 | 0.00 | 0.00 | 2.915 | 0.000 | 0.00 | 23.8 |
| 1.2 | 9.93 | 7.90 | 8.22 | 0.40 | -0.57 | -0.10 | 0.00 | 0.00 | 0.00 | 0.00 | 0.00 | 0.00 | 2.946 | 0.000 | 0.00 | 24.2 |
| 1.3 | 10.32 | 8.08 | 8.38 | 0.47 | -0.64 | -0.11 | 0.00 | 0.00 | 0.00 | 0.00 | 0.00 | 0.00 | 2.988 | 0.000 | 0.00 | 24.7 |
| 1.4 | 10.98 | 8.36 | 8.59 | 0.62 | -0.74 | -0.13 | 0.06 | 0.02 | 0.01 | 0.02 | -0.01 | 0.00 | 3.051 | 0.005 | 0.07 | 25.4 |
| 1.5 | 11.86 | 8.74 | 8.85 | 0.85 | -0.87 | -0.15 | 0.77 | 0.22 | 0.07 | 0.30 | -0.12 | 0.01 | 3.134 | 0.056 | 0.86 | 26.4 |
| 1.6 | 11.70 | 8.86 | 9.13 | 0.53 | -0.90 | -0.18 | 1.71 | 0.56 | 0.12 | 0.68 | -0.17 | 0.03 | 3.149 | 0.126 | 2.04 | 26.7 |
| 1.7 | 12.15 | 9.08 | 9.63 | 0.39 | -1.18 | -0.26 | 1.52 | 0.70 | 0.23 | 0.39 | -0.19 | 0.08 | 3.209 | 0.127 | 2.19 | 27.4 |
| 1.8 | 13.66 | 9.44 | 10.22 | 0.83 | -1.59 | -0.42 | 2.84 | 1.05 | 0.73 | 0.51 | -0.60 | 0.11 | 3.340 | 0.230 | 4.20 | 28.9 |
| 1.9 | 13.48 | 9.63 | 10.46 | 0.89 | -1.69 | -0.76 | 5.92 | 1.76 | 1.64 | 1.37 | -1.54 | 0.02 | 3.377 | 0.460 | 8.85 | 30.0 |
| 2.0 | 10.37 | 9.39 | 10.07 | -0.14 | -0.68 | -1.01 | 7.86 | 2.40 | 2.49 | 2.05 | -2.51 | -0.51 | 3.222 | 0.660 | 13.38 | 29.9 |
| 2.1 | 7.59 | 8.89 | 9.46 | -1.35 | 0.63 | -0.65 | 6.20 | 2.70 | 2.70 | 1.41 | -2.02 | -1.04 | 3.010 | 0.643 | 13.68 | 28.2 |
| 2.2 | 7.84 | 8.95 | 9.24 | -1.34 | 0.70 | -0.32 | 4.20 | 2.72 | 2.65 | 0.49 | -1.21 | -1.08 | 2.994 | 0.533 | 11.89 | 26.7 |
| 2.3 | 8.69 | 8.78 | 9.19 | -1.40 | 0.62 | -0.06 | 4.09 | 3.65 | 2.76 | 0.09 | -1.07 | -1.31 | 3.036 | 0.577 | 13.44 | 27.3 |
| 2.4 | 8.58 | 7.40 | 9.04 | -1.02 | 0.79 | 0.49 | 4.37 | 3.74 | 2.83 | -0.63 | -0.99 | -1.12 | 2.953 | 0.617 | 15.02 | 26.5 |
| 2.5 | 8.55 | 7.24 | 9.14 | -0.53 | 1.02 | 0.42 | 4.11 | 2.72 | 2.91 | -0.53 | -0.68 | -0.87 | 2.936 | 0.553 | 14.02 | 25.8 |
| 2.6 | 8.70 | 7.57 | 8.95 | -0.52 | 0.98 | 0.62 | 4.26 | 2.59 | 3.20 | -0.66 | -0.21 | -0.92 | 2.954 | 0.568 | 14.96 | 26.0 |
| 2.7 | 8.55 | 7.72 | 8.72 | -0.05 | 0.62 | 0.68 | 4.11 | 2.55 | 3.13 | -0.81 | 0.07 | -0.73 | 2.939 | 0.555 | 15.18 | 25.8 |
| 2.8 | 8.99 | 7.89 | 8.77 | 0.20 | 0.30 | 0.80 | 4.12 | 2.70 | 2.89 | -0.43 | -0.04 | -0.73 | 2.975 | 0.544 | 15.43 | 26.2 |
| 2.9 | 8.91 | 7.82 | 9.12 | 0.05 | 0.32 | 0.94 | 4.35 | 2.83 | 2.79 | -0.31 | -0.31 | -0.58 | 2.988 | 0.556 | 16.35 | 26.4 |
| 3.0 | 9.24 | 7.89 | 9.59 | 0.06 | 0.55 | 1.03 | 4.14 | 2.85 | 2.97 | -0.34 | -0.24 | -0.49 | 3.034 | 0.547 | 16.64 | 26.8 |
| 3.1 | 9.98 | 7.89 | 10.00 | 0.03 | 0.52 | 1.20 | 4.64 | 2.98 | 3.44 | -0.40 | -0.12 | -0.32 | 3.105 | 0.594 | 18.66 | 27.7 |
| 3.2 | 9.89 | 7.89 | 10.20 | 0.21 | 0.61 | 1.35 | 5.59 | 2.97 | 4.10 | -0.48 | -0.02 | 0.08 | 3.127 | 0.675 | 21.89 | 28.3 |
| 3.3 | 9.70 | 7.99 | 10.10 | 0.29 | 0.52 | 1.03 | 5.87 | 3.05 | 4.85 | -0.35 | 0.19 | 0.52 | 3.131 | 0.733 | 24.52 | 28.7 |
| 3.4 | 9.83 | 8.01 | 9.70 | 0.26 | 0.35 | 0.64 | 6.43 | 3.06 | 5.36 | -0.36 | 0.23 | 0.46 | 3.131 | 0.790 | 27.22 | 29.1 |
| 3.5 | 9.79 | 8.30 | 9.41 | 0.40 | 0.31 | 0.63 | 7.35 | 3.04 | 5.66 | -0.44 | 0.21 | 0.36 | 3.145 | 0.851 | 30.19 | 29.7 |
| 3.6 | 8.61 | 8.56 | 9.06 | 0.56 | 0.22 | 0.51 | 8.48 | 3.42 | 5.84 | -0.36 | 0.26 | 0.50 | 3.106 | 0.952 | 34.72 | 30.2 |
| 3.7 | 7.39 | 8.54 | 9.02 | 0.69 | 0.23 | 0.29 | 7.62 | 3.65 | 5.93 | -0.21 | 0.26 | 0.45 | 3.035 | 0.945 | 35.44 | 29.6 |
| 3.8 | 7.95 | 8.66 | 8.93 | 0.68 | 0.03 | 0.12 | 7.24 | 3.95 | 6.34 | 0.00 | 0.35 | 0.25 | 3.069 | 0.952 | 36.65 | 29.8 |
| 3.9 | 8.12 | 8.55 | 8.69 | 0.54 | -0.01 | 0.17 | 8.02 | 4.13 | 6.48 | 0.09 | 0.13 | 0.01 | 3.078 | 1.009 | 39.89 | 30.4 |
| 4.0 | 7.26 | 8.75 | 8.81 | 0.48 | 0.09 | 0.40 | 8.56 | 4.17 | 6.85 | 0.01 | 0.18 | -0.14 | 3.067 | 1.064 | 43.14 | 30.9 |
| 4.1 | 6.80 | 9.08 | 8.52 | 0.60 | 0.02 | 0.58 | 8.33 | 4.52 | 7.43 | -0.05 | 0.26 | 0.06 | 3.058 | 1.105 | 45.92 | 31.2 |
| 4.2 | 6.52 | 9.25 | 8.18 | 0.75 | -0.08 | 0.46 | 8.22 | 5.07 | 7.74 | 0.07 | 0.18 | 0.05 | 3.050 | 1.149 | 48.93 | 31.6 |
| 4.3 | 6.81 | 9.23 | 7.96 | 0.73 | -0.08 | 0.71 | 8.26 | 5.72 | 8.32 | 0.20 | 0.13 | -0.02 | 3.075 | 1.208 | 52.66 | 32.2 |
| 4.4 | 6.56 | 9.01 | 6.95 | 0.89 | 0.05 | 0.84 | 9.07 | 6.26 | 8.82 | 0.24 | 0.00 | 0.30 | 3.042 | 1.323 | 59.02 | 33.0 |
| 4.5 | 5.66 | 8.70 | 6.29 | 0.91 | 0.22 | 0.66 | 9.34 | 6.72 | 8.44 | 0.70 | 0.18 | 0.54 | 2.964 | 1.378 | 62.85 | 32.9 |
| 4.6 | 5.16 | 8.47 | 5.97 | 0.51 | 0.19 | 0.39 | 9.01 | 6.98 | 8.36 | 0.80 | 0.55 | 0.54 | 2.911 | 1.395 | 65.02 | 32.7 |
| 4.7 | 5.08 | 8.29 | 5.67 | 0.48 | -0.28 | 0.31 | 8.91 | 7.51 | 8.11 | 0.65 | 0.72 | 0.41 | 2.890 | 1.415 | 67.39 | 32.8 |
| 4.8 | 5.04 | 7.83 | 5.80 | 0.60 | -0.60 | 0.30 | 9.25 | 7.78 | 8.03 | 0.84 | 0.42 | 0.26 | 2.884 | 1.448 | 70.43 | 33.0 |
| 4.9 | 4.38 | 7.72 | 5.60 | 0.33 | -0.57 | 0.52 | 9.76 | 8.00 | 8.48 | 1.15 | 0.21 | 0.14 | 2.868 | 1.525 | 75.73 | 33.9 |
| 5.0 | 3.39 | 7.57 | 5.24 | 0.00 | -0.63 | 0.72 | 9.54 | 8.64 | 8.44 | 1.13 | 0.20 | 0.46 | 2.809 | 1.579 | 80.04 | 34.3 |
| 5.1 | 3.21 | 6.86 | 5.05 | -0.36 | -0.89 | 0.44 | 8.91 | 9.34 | 8.74 | 1.09 | -0.05 | 0.58 | 2.770 | 1.624 | 83.93 | 34.5 |
| 5.2 | 3.29 | 5.92 | 4.47 | -0.59 | -0.76 | 0.47 | 8.99 | 9.49 | 8.86 | 0.62 | -0.53 | 0.51 | 2.716 | 1.678 | 88.41 | 34.8 |
| 5.3 | 2.90 | 5.29 | 4.02 | -0.26 | -0.28 | 0.37 | 9.38 | 9.38 | 8.77 | 0.35 | -0.77 | 0.60 | 2.656 | 1.728 | 92.80 | 35.1 |
| 5.4 | 2.00 | 4.79 | 3.57 | -0.14 | 0.18 | 0.36 | 9.26 | 9.22 | 8.57 | 0.56 | -0.42 | 0.48 | 2.560 | 1.760 | 96.35 | 35.3 |
| 5.5 | 1.66 | 4.47 | 3.50 | -0.35 | 0.02 | 0.44 | 8.63 | 9.15 | 8.25 | 0.60 | -0.04 | 0.57 | 2.496 | 1.738 | 96.89 | 34.7 |
| 5.6 | 1.63 | 4.10 | 3.43 | -0.35 | -0.15 | 0.44 | 8.48 | 9.13 | 8.39 | 0.41 | -0.03 | 0.55 | 2.474 | 1.752 | 99.42 | 34.8 |
| 5.7 | 1.32 | 3.65 | 3.09 | -0.25 | -0.26 | 0.57 | 8.39 | 9.17 | 8.35 | 0.51 | -0.03 | 0.75 | 2.422 | 1.783 | 102.98 | 35.1 |
| 5.8 | 0.95 | 3.16 | 2.96 | -0.52 | -0.26 | 0.38 | 8.28 | 8.93 | 8.27 | 0.61 | -0.16 | 0.96 | 2.363 | 1.797 | 105.65 | 35.1 |
| 5.9 | 0.47 | 2.95 | 2.82 | -0.75 | -0.29 | 0.20 | 7.77 | 8.72 | 8.28 | 0.33 | -0.02 | 0.97 | 2.302 | 1.794 | 107.25 | 35.1 |
| 6.0 | 0.61 | 2.68 | 2.71 | -0.68 | -0.53 | 0.13 | 7.31 | 8.63 | 8.54 | 0.00 | -0.20 | 0.93 | 2.280 | 1.789 | 108.79 | 35.0 |
| 6.1 | 0.60 | 2.50 | 2.02 | -0.48 | -0.41 | 0.09 | 7.12 | 8.53 | 8.73 | -0.17 | -0.46 | 1.04 | 2.237 | 1.817 | 112.32 | 35.2 |
| 6.2 | 0.74 | 2.09 | 1.59 | -0.28 | -0.23 | -0.16 | 7.14 | 8.59 | 8.43 | -0.21 | -0.49 | 1.13 | 2.197 | 1.832 | 115.11 | 35.2 |
| 6.3 | 0.29 | 1.68 | 1.18 | -0.11 | -0.16 | -0.39 | 7.22 | 8.30 | 8.29 | -0.15 | -0.37 | 0.95 | 2.128 | 1.865 | 119.09 | 35.9 |
| 6.4 | 0.02 | 1.46 | 0.83 | -0.03 | -0.25 | -0.40 | 6.76 | 7.96 | 7.90 | -0.07 | -0.41 | 0.80 | 2.043 | 1.845 | 119.70 | 35.6 |
| 6.5 | 0.01 | 1.42 | 0.74 | 0.03 | -0.22 | -0.44 | 6.44 | 7.83 | 7.54 | 0.05 | -0.50 | 0.75 | 2.003 | 1.814 | 119.50 | 35.0 |
| 6.6 | 0.04 | 1.15 | 0.64 | -0.04 | -0.18 | -0.51 | 6.23 | 7.68 | 7.41 | 0.12 | -0.60 | 0.66 | 1.967 | 1.806 | 120.79 | 34.8 |
| 6.7 | 0.05 | 1.06 | 0.45 | -0.04 | 0.01 | -0.50 | 5.98 | 7.46 | 7.12 | 0.12 | -0.73 | 0.55 | 1.923 | 1.782 | 121.04 | 34.3 |
| 6.8 | 0.24 | 0.89 | 0.46 | -0.03 | 0.27 | -0.51 | 5.88 | 7.39 | 6.88 | 0.16 | -0.65 | 0.44 | 1.906 | 1.762 | 121.41 | 33.9 |
| 6.9 | 0.22 | 0.69 | 0.48 | -0.08 | 0.41 | -0.37 | 5.99 | 7.14 | 6.75 | 0.20 | -0.35 | 0.37 | 1.885 | 1.757 | 122.90 | 33.9 |
| 7.0 | 0.04 | 0.62 | 0.43 | -0.14 | 0.17 | -0.32 | 5.95 | 6.93 | 6.73 | 0.20 | -0.14 | 0.49 | 1.859 | 1.759 | 124.79 | 34.0 |
| 7.1 | -0.14 | 0.64 | 0.32 | -0.14 | 0.08 | -0.48 | 5.81 | 6.69 | 6.63 | 0.16 | -0.24 | 0.51 | 1.825 | 1.747 | 125.74 | 33.8 |
| 7.2 | -0.16 | 0.69 | 0.20 | -0.15 | 0.03 | -0.50 | 5.55 | 6.71 | 6.57 | 0.17 | -0.22 | 0.35 | 1.806 | 1.737 | 126.78 | 33.7 |
| 7.3 | -0.12 | 0.55 | 0.13 | -0.15 | -0.03 | -0.39 | 5.53 | 6.70 | 6.44 | 0.14 | -0.37 | 0.31 | 1.791 | 1.737 | 128.54 | 33.7 |
| 7.4 | -0.23 | 0.42 | 0.02 | -0.17 | 0.11 | -0.36 | 5.38 | 6.62 | 6.44 | 0.16 | -0.42 | 0.39 | 1.763 | 1.743 | 130.72 | 33.9 |
| 7.5 | -0.18 | 0.29 | -0.19 | -0.16 | 0.17 | -0.45 | 5.34 | 6.50 | 6.32 | 0.06 | -0.38 | 0.42 | 1.736 | 1.743 | 132.53 | 33.9 |
| 7.6 | -0.41 | 0.22 | -0.34 | -0.05 | 0.21 | -0.48 | 5.26 | 6.35 | 6.18 | 0.12 | -0.35 | 0.34 | 1.697 | 1.747 | 134.60 | 34.2 |
| 7.7 | -0.40 | 0.30 | -0.52 | -0.05 | 0.25 | -0.45 | 4.97 | 6.24 | 5.88 | 0.22 | -0.30 | 0.35 | 1.657 | 1.718 | 134.07 | 33.8 |
| 7.8 | -0.30 | 0.27 | -0.30 | -0.19 | 0.24 | -0.50 | 4.88 | 6.43 | 5.62 | 0.31 | -0.20 | 0.39 | 1.664 | 1.696 | 134.07 | 33.2 |
| 7.9 | -0.31 | -0.07 | -0.24 | -0.30 | 0.18 | -0.57 | 4.88 | 6.40 | 5.80 | 0.20 | -0.17 | 0.35 | 1.657 | 1.719 | 137.62 | 33.7 |
| 8.0 | -0.36 | -0.11 | -0.49 | -0.26 | 0.09 | -0.66 | 4.76 | 6.17 | 5.82 | 0.14 | -0.19 | 0.34 | 1.624 | 1.719 | 139.40 | 33.9 |
| 8.1 | -0.34 | -0.12 | -0.71 | -0.31 | 0.09 | -0.76 | 4.69 | 6.28 | 5.65 | 0.15 | -0.31 | 0.21 | 1.607 | 1.724 | 141.53 | 34.2 |
| 8.2 | -0.33 | -0.38 | -0.78 | -0.30 | 0.22 | -0.70 | 4.61 | 6.35 | 5.37 | 0.02 | -0.34 | 0.00 | 1.576 | 1.727 | 143.54 | 34.4 |
| 8.3 | -0.31 | -0.76 | -0.66 | -0.21 | 0.25 | -0.56 | 4.59 | 6.31 | 5.23 | 0.05 | -0.24 | 0.01 | 1.554 | 1.729 | 145.46 | 34.5 |
| 8.4 | -0.37 | -1.05 | -0.67 | -0.23 | 0.19 | -0.56 | 4.59 | 5.93 | 5.27 | 0.06 | -0.21 | 0.04 | 1.519 | 1.733 | 147.53 | 34.9 |
| 8.5 | -0.42 | -1.02 | -0.75 | -0.23 | 0.19 | -0.59 | 4.43 | 5.70 | 5.24 | 0.06 | -0.28 | 0.07 | 1.490 | 1.718 | 148.01 | 34.7 |
| 8.6 | -0.24 | -1.11 | -0.86 | -0.21 | 0.23 | -0.70 | 4.39 | 5.63 | 5.22 | 0.08 | -0.29 | -0.02 | 1.483 | 1.712 | 149.27 | 34.7 |
| 8.7 | -0.24 | -1.30 | -1.02 | -0.30 | 0.26 | -0.65 | 4.63 | 5.47 | 5.17 | 0.11 | -0.33 | -0.17 | 1.467 | 1.734 | 152.87 | 35.5 |
| 8.8 | -0.56 | -1.39 | -1.18 | -0.37 | 0.38 | -0.59 | 4.68 | 5.21 | 5.04 | 0.03 | -0.32 | -0.21 | 1.421 | 1.750 | 156.10 | 36.4 |
| 8.9 | -0.68 | -1.44 | -1.29 | -0.36 | 0.46 | -0.54 | 4.47 | 5.03 | 4.87 | -0.11 | -0.25 | -0.27 | 1.376 | 1.740 | 156.96 | 36.7 |
| 9.0 | -0.70 | -1.54 | -1.39 | -0.20 | 0.53 | -0.48 | 4.41 | 4.79 | 4.72 | -0.16 | -0.10 | -0.29 | 1.339 | 1.733 | 158.09 | 37.0 |
| 9.1 | -0.79 | -1.48 | -1.44 | -0.15 | 0.39 | -0.45 | 4.32 | 4.48 | 4.53 | -0.04 | 0.06 | -0.32 | 1.299 | 1.710 | 157.70 | 37.0 |
| 9.2 | -0.82 | -1.30 | -1.47 | -0.25 | 0.27 | -0.38 | 4.26 | 4.32 | 4.40 | -0.03 | -0.02 | -0.38 | 1.283 | 1.686 | 157.23 | 36.6 |
| 9.3 | -0.92 | -1.16 | -1.57 | -0.26 | 0.31 | -0.30 | 4.20 | 4.31 | 4.26 | -0.12 | -0.06 | -0.37 | 1.267 | 1.681 | 158.42 | 36.6 |
| 9.4 | -1.03 | -1.14 | -1.62 | -0.18 | 0.30 | -0.21 | 4.08 | 4.36 | 3.96 | -0.17 | -0.05 | -0.36 | 1.237 | 1.671 | 159.19 | 36.8 |
| 9.5 | -1.05 | -1.20 | -1.45 | -0.12 | 0.36 | -0.21 | 3.91 | 4.40 | 3.76 | -0.13 | -0.08 | -0.28 | 1.219 | 1.649 | 158.81 | 36.4 |
| 9.6 | -1.01 | -1.33 | -1.31 | -0.12 | 0.41 | -0.22 | 3.84 | 4.33 | 3.76 | -0.13 | 0.02 | -0.36 | 1.212 | 1.640 | 159.55 | 36.2 |
| 9.7 | -1.08 | -1.36 | -1.39 | -0.08 | 0.39 | -0.09 | 3.79 | 4.24 | 3.80 | -0.10 | 0.10 | -0.36 | 1.197 | 1.646 | 161.87 | 36.6 |
| 9.8 | -1.09 | -1.42 | -1.48 | -0.09 | 0.28 | -0.02 | 3.67 | 4.21 | 3.62 | -0.08 | 0.16 | -0.26 | 1.168 | 1.641 | 163.00 | 37.0 |
| 9.9 | -1.11 | -1.54 | -1.40 | -0.09 | 0.25 | -0.04 | 3.60 | 4.18 | 3.47 | -0.04 | 0.08 | -0.14 | 1.149 | 1.633 | 163.87 | 37.0 |
| 10.0 | -1.13 | -1.75 | -1.32 | -0.18 | 0.30 | -0.16 | 3.51 | 4.01 | 3.43 | -0.06 | 0.12 | -0.14 | 1.121 | 1.629 | 165.14 | 37.4 |
| 10.1 | -1.10 | -1.70 | -1.27 | -0.13 | 0.25 | -0.13 | 3.44 | 3.75 | 3.46 | -0.18 | 0.19 | -0.23 | 1.105 | 1.607 | 164.46 | 37.1 |
| 10.2 | -1.13 | -1.69 | -1.40 | -0.01 | 0.17 | -0.07 | 3.46 | 3.74 | 3.54 | -0.14 | 0.22 | -0.20 | 1.104 | 1.620 | 167.53 | 37.4 |
| 10.3 | -1.27 | -1.82 | -1.61 | -0.02 | 0.04 | -0.10 | 3.36 | 3.60 | 3.35 | -0.05 | 0.17 | -0.13 | 1.051 | 1.634 | 170.62 | 38.9 |
| 10.4 | -1.26 | -1.80 | -1.57 | -0.04 | 0.06 | -0.15 | 3.18 | 3.37 | 3.11 | -0.04 | 0.01 | -0.18 | 1.007 | 1.599 | 168.55 | 38.9 |
| 10.5 | -1.18 | -1.71 | -1.49 | -0.07 | 0.16 | -0.10 | 3.12 | 3.31 | 2.97 | -0.02 | 0.02 | -0.21 | 0.999 | 1.568 | 166.88 | 38.1 |
| 10.6 | -1.19 | -1.79 | -1.39 | -0.07 | 0.15 | -0.10 | 3.13 | 3.27 | 2.91 | -0.03 | 0.07 | -0.18 | 0.993 | 1.563 | 167.89 | 38.1 |
| 10.7 | -1.25 | -1.81 | -1.32 | -0.08 | 0.13 | -0.10 | 3.06 | 3.10 | 2.91 | 0.00 | 0.05 | -0.21 | 0.974 | 1.552 | 168.33 | 38.3 |
| 10.8 | -1.25 | -1.79 | -1.33 | -0.13 | 0.15 | -0.05 | 3.02 | 3.01 | 2.95 | 0.00 | 0.03 | -0.21 | 0.967 | 1.547 | 169.37 | 38.3 |
| 10.9 | -1.35 | -1.84 | -1.40 | -0.14 | 0.19 | -0.04 | 2.97 | 2.89 | 2.95 | -0.06 | 0.05 | -0.18 | 0.943 | 1.556 | 171.85 | 39.2 |
| 11.0 | -1.39 | -1.75 | -1.52 | -0.10 | 0.18 | -0.05 | 2.81 | 2.71 | 2.89 | -0.05 | 0.09 | -0.15 | 0.909 | 1.543 | 171.98 | 39.8 |
| 11.1 | -1.38 | -1.69 | -1.60 | -0.15 | 0.17 | -0.09 | 2.72 | 2.73 | 2.75 | -0.01 | 0.10 | -0.14 | 0.891 | 1.533 | 172.43 | 39.9 |
| 11.2 | -1.38 | -1.78 | -1.58 | -0.21 | 0.17 | -0.13 | 2.59 | 2.65 | 2.58 | -0.09 | 0.08 | -0.19 | 0.857 | 1.520 | 172.59 | 40.7 |
| 11.3 | -1.30 | -1.73 | -1.52 | -0.16 | 0.17 | -0.09 | 2.54 | 2.49 | 2.51 | -0.17 | 0.14 | -0.29 | 0.842 | 1.492 | 170.90 | 40.4 |
| 11.5 | -1.29 | -1.68 | -1.57 | -0.07 | 0.14 | 0.05 | 2.44 | 2.33 | 2.39 | -0.15 | 0.13 | -0.24 | 0.810 | 1.474 | 171.78 | 40.7 |
| 12.0 | -1.41 | -1.63 | -1.43 | -0.02 | 0.00 | 0.05 | 2.09 | 1.98 | 1.98 | -0.14 | 0.17 | -0.10 | 0.713 | 1.414 | 171.93 | 42.3 |
| 12.5 | -1.23 | -1.49 | -1.34 | 0.01 | -0.01 | 0.07 | 1.78 | 1.57 | 1.64 | -0.09 | 0.09 | -0.06 | 0.627 | 1.323 | 167.60 | 43.0 |
| 13.0 | -1.21 | -1.29 | -1.23 | 0.01 | 0.06 | 0.02 | 1.49 | 1.30 | 1.40 | -0.05 | 0.09 | -0.05 | 0.559 | 1.248 | 164.38 | 44.1 |
| 13.5 | -1.05 | -1.06 | -1.03 | 0.00 | 0.00 | 0.02 | 1.21 | 1.06 | 1.14 | -0.04 | 0.10 | -0.02 | 0.499 | 1.139 | 155.86 | 43.9 |
| 14.0 | -0.89 | -0.94 | -0.85 | 0.03 | 0.02 | 0.00 | 1.07 | 0.89 | 0.98 | -0.06 | 0.08 | -0.04 | 0.465 | 1.055 | 149.70 | 43.1 |
| 14.5 | -0.73 | -0.73 | -0.68 | 0.00 | 0.01 | -0.03 | 0.93 | 0.81 | 0.94 | -0.04 | 0.12 | -0.06 | 0.463 | 0.964 | 141.73 | 40.1 |
| 15.0 | -0.64 | -0.63 | -0.63 | 0.05 | -0.07 | 0.03 | 0.83 | 0.72 | 0.81 | -0.03 | 0.06 | -0.06 | 0.434 | 0.906 | 137.76 | 39.7 |
| 15.5 | -0.55 | -0.48 | -0.51 | 0.00 | -0.03 | 0.03 | 0.69 | 0.65 | 0.67 | 0.00 | 0.02 | -0.03 | 0.405 | 0.825 | 129.53 | 38.9 |
| 16.0 | -0.40 | -0.38 | -0.41 | -0.01 | -0.02 | 0.03 | 0.63 | 0.61 | 0.61 | -0.01 | 0.00 | -0.01 | 0.411 | 0.752 | 122.01 | 35.7 |
| 16.5 | -0.36 | -0.32 | -0.36 | 0.00 | 0.00 | 0.02 | 0.58 | 0.54 | 0.57 | -0.03 | 0.01 | -0.01 | 0.398 | 0.709 | 118.53 | 35.2 |
| 17.0 | -0.28 | -0.24 | -0.26 | 0.01 | -0.01 | 0.02 | 0.53 | 0.50 | 0.49 | -0.02 | 0.00 | 0.01 | 0.394 | 0.647 | 111.39 | 33.3 |
| 17.5 | -0.22 | -0.18 | -0.18 | 0.01 | 0.01 | 0.00 | 0.45 | 0.44 | 0.45 | -0.01 | 0.02 | 0.00 | 0.382 | 0.585 | 103.67 | 32.1 |
| 18.0 | -0.14 | -0.13 | -0.13 | 0.00 | 0.00 | 0.01 | 0.40 | 0.42 | 0.41 | 0.00 | 0.02 | -0.01 | 0.384 | 0.530 | 96.67 | 30.1 |
| 18.5 | -0.07 | -0.05 | -0.06 | 0.01 | -0.01 | 0.00 | 0.36 | 0.35 | 0.36 | 0.00 | 0.00 | 0.00 | 0.388 | 0.461 | 86.49 | 27.5 |
| 19.0 | -0.02 | 0.01 | 0.00 | 0.00 | -0.01 | 0.00 | 0.33 | 0.34 | 0.34 | 0.00 | 0.01 | 0.00 | 0.406 | 0.412 | 79.31 | 24.3 |
| 19.5 | 0.06 | 0.07 | 0.06 | 0.00 | -0.01 | 0.00 | 0.29 | 0.29 | 0.30 | -0.01 | 0.01 | -0.01 | 0.424 | 0.345 | 68.18 | 21.0 |
| 20.0 | 0.13 | 0.17 | 0.18 | 0.00 | -0.02 | 0.00 | 0.37 | 0.38 | 0.37 | 0.00 | 0.00 | -0.01 | 0.531 | 0.351 | 71.10 | 14.0 |
| 20.5 | 0.12 | 0.13 | 0.12 | 0.00 | -0.01 | 0.00 | 0.30 | 0.32 | 0.31 | -0.01 | 0.00 | -0.01 | 0.479 | 0.323 | 67.19 | 16.4 |
| 21.0 | 0.16 | 0.16 | 0.16 | 0.00 | 0.00 | 0.00 | 0.29 | 0.30 | 0.30 | -0.02 | 0.00 | -0.01 | 0.497 | 0.298 | 63.47 | 14.7 |
| 21.5 | 0.17 | 0.17 | 0.17 | 0.01 | 0.00 | 0.01 | 0.28 | 0.28 | 0.29 | -0.01 | 0.00 | 0.00 | 0.499 | 0.284 | 61.90 | 14.2 |
| 22.0 | 0.17 | 0.17 | 0.17 | 0.01 | -0.01 | 0.00 | 0.25 | 0.26 | 0.26 | 0.00 | 0.00 | 0.00 | 0.488 | 0.263 | 58.75 | 14.5 |
| 22.5 | 0.21 | 0.20 | 0.20 | 0.01 | 0.00 | 0.00 | 0.19 | 0.20 | 0.19 | 0.00 | 0.00 | -0.01 | 0.489 | 0.195 | 44.46 | 13.2 |

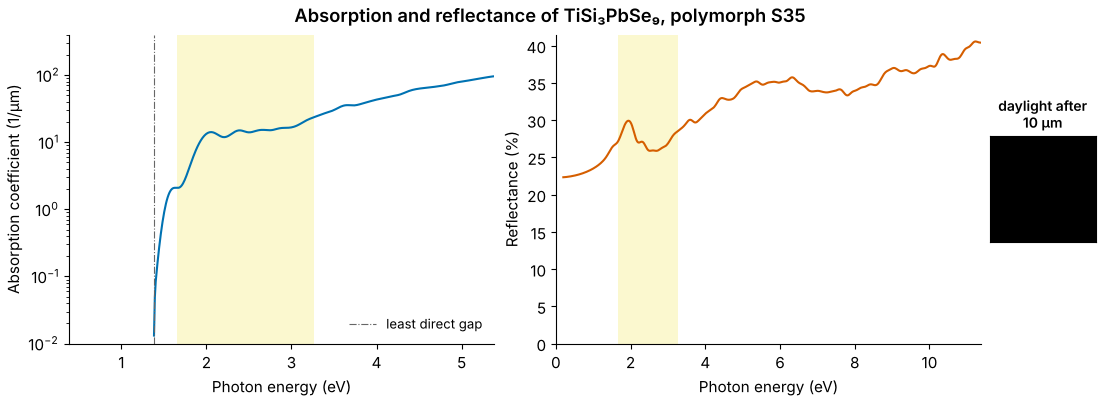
The absorption coefficient of the mean permittivity (left), and the reflectance face on as a mean over polarisations, smoothed by 0.05 eV (middle), moved up by 0.52 eV to HSE06's gap. Yellow marks the visible range. The square is the colour of daylight after 10 µm of the crystal, with no loss to reflection.

Daylight that has passed 10 µm of the crystal has the CIELAB coordinates L* 0, a* 0, b* 0, which is black. With no shift it has L* 0, a* 0, b* 0, which is black. Daylight and the eye are the CIE's standards, D65 and the observer of 1931.

These are the most prominent peaks of the mean ε₂ between bands below 11 eV, after smoothing by 0.1 eV. The shares are those of the transitions within 0.25 eV of each, by the shells on which they start and end.

| Energy (eV) | ε₂ | Largest shares |
| --- | --- | --- |
| 5.26 | 9.09 | Se p → Se p 27%, Se p → Ti d 21% and Se p → Pb p 10% |

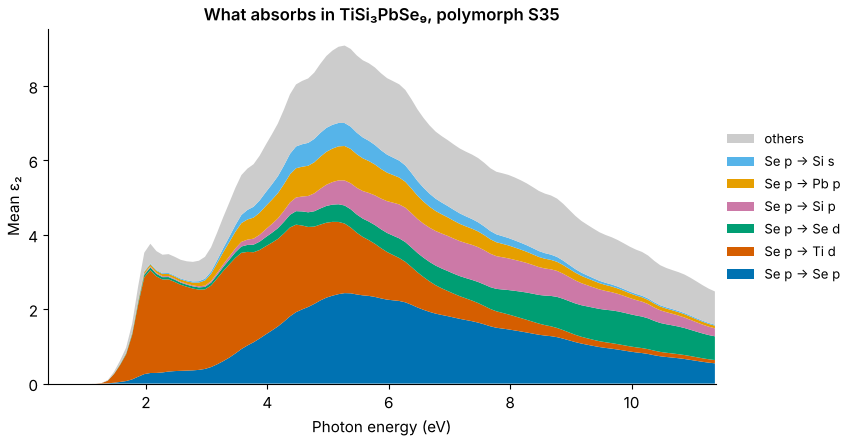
The mean ε₂, moved up by 0.52 eV to HSE06's gap, smoothed by 0.1 eV and split by the shells on which its transitions start and end. The shares are those at the coarser mesh's points, by the states' weights in the atoms' spheres.

#### Energy loss and films

A fast electron loses energy in proportion to −Im(1/ε), which peaks at a plasmon, where ε₁ passes through zero. A peak at which ε₁ stays far from zero comes from transitions between bands, and the main plasmon can lie above the range shown. Local fields, which are left out, move such peaks, and transitions above 30 eV count here only by their static part.

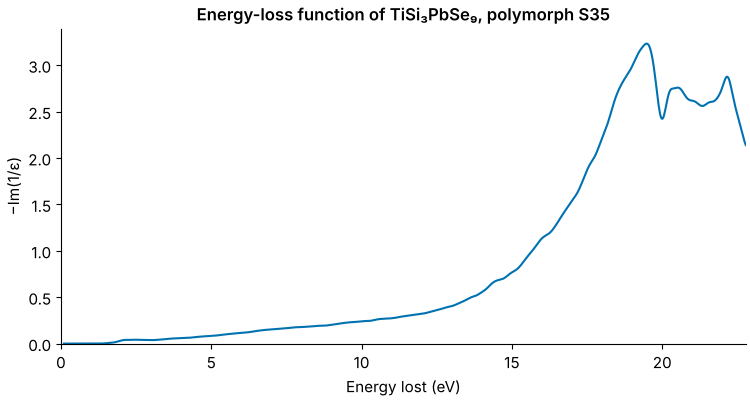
The loss function of the mean permittivity, as fast electrons would see it at small angles, moved up by 0.52 eV to HSE06's gap, smoothed by 0.1 eV.

| Peak (eV) | −Im(1/ε) | ε₁ there | ε₂ there |
| --- | --- | --- | --- |
| 19.48 | 3.23 | 0.06 | 0.29 |
| 22.16 | 2.88 | 0.16 | 0.22 |

A free-standing film of thickness d passes the share |(1 − r²) e^(iδ) / (1 − r² e^(2iδ))|² of the light, with r = (√ε − 1)/(√ε + 1) and δ = 2π √ε d/λ. The table gives it in %, for the mean permittivity.

| Wavelength (nm) | 50 nm | 200 nm | 1000 nm |
| --- | --- | --- | --- |
| 193 | 0.2 | 0.0 | 0.0 |
| 248 | 1.1 | 0.0 | 0.0 |
| 355 | 13.5 | 0.1 | 0.0 |
| 405 | 24.0 | 1.6 | 0.0 |
| 486 | 23.9 | 3.1 | 0.0 |
| 589 | 22.2 | 3.8 | 0.0 |
| 656 | 22.9 | 10.3 | 0.0 |
| 1064 | 50.6 | 85.4 | 37.3 |
| 1550 | 68.2 | 54.0 | 47.1 |
| 2500 | 84.7 | 40.4 | 56.8 |

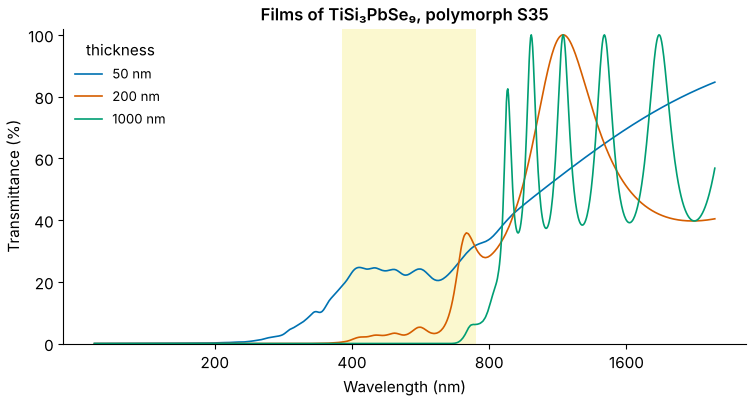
The transmittance of free-standing films of fine grains, with their interference fringes, moved up by 0.52 eV to HSE06's gap. Yellow marks the visible range.

#### Refractive index

Under the gap the principal indices are the roots of the tensor's eigenvalues, and the birefringence is the greatest less the least. The lattice's part, which lowers the index in the infrared, is left out.

| Wavelength (nm) | Least | Middle | Greatest | Mean | Birefringence |
| --- | --- | --- | --- | --- | --- |
| 1064 | 2.788 | 2.829 | 3.171 | 2.929 | 0.383 |
| 1550 | 2.724 | 2.770 | 3.046 | 2.847 | 0.322 |
| 2500 | 2.695 | 2.743 | 2.994 | 2.811 | 0.299 |
| 5000 | 2.682 | 2.731 | 2.972 | 2.795 | 0.290 |

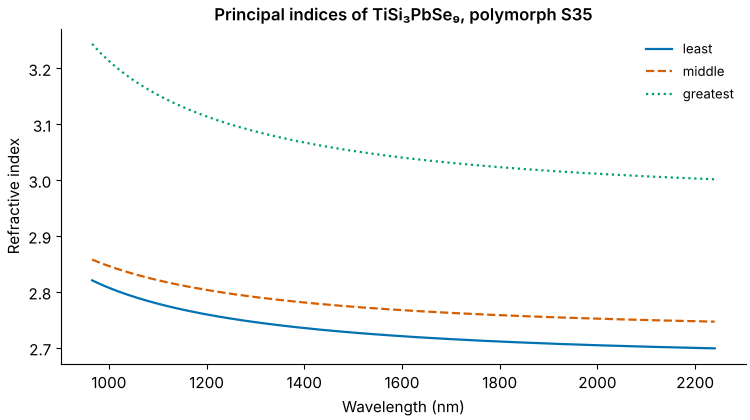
The three principal refractive indices where the crystal doesn't absorb by direct transitions, moved up by 0.52 eV to HSE06's gap. The lattice's part is left out.

Up to 1.04 eV the mean permittivity fits Sellmeier's form n² = 5.2608 + 2.5409 λ²/(λ² − 0.27115), with λ in µm, and misses by 2.9e-04 as a root mean square. From it come the group index, n − λ dn/dλ, and the dispersion of the group velocity, λ³/(2πc²) d²n/dλ². The lattice's part, which turns the dispersion negative in the infrared, is left out.

| Wavelength (nm) | Index | Group index | Dispersion (fs²/mm) |
| --- | --- | --- | --- |
| 1550 | 2.850 | 2.978 | 1215 |
| 2500 | 2.814 | 2.857 | 600 |

#### Excitons

The gap is indirect, so this is the exciton between the two band edges, and not the one that light makes directly. The band structure's run gave the edges' curvatures along x, y and z, as inverse masses in units of the free electron's: 3.213, 0.567, -0.010 for holes and 0.388, 0.367, 0.037 for electrons. Their means are 1.257 and 0.264, so the reduced mass is μ = 1/(1.257 + 0.264) = 0.658. With the electronic permittivity ε = 7.80, the hydrogen model binds an exciton by 13.606 eV × μ/ε² = 147 meV, at a radius of 0.529 Å × ε/μ = 6.3 Å. That radius is under 8 Å, the least at which the model is trusted here, so the number only says that the exciton is tightly bound.

#### As a solar absorber

A film of thickness d with a mirror behind it absorbs the share 1 − exp(−2αd) of each energy in the standard spectrum AM1.5G (ASTM G173, 1000 W/m²), which gives its short-circuit current J. Its dark current is taken as the emission of a perfect absorber with its gap of 1.3532 eV, without spin–orbit coupling, at 300 K: J₀ = 2πq (kT)³ (x² + 2x + 2) exp(−x)/(h³c²) = 1.44e-17 mA/cm², with q the electron's charge and x the gap over kT. So a weak edge lowers the current, and isn't allowed to raise the open-circuit voltage, V = kT ln(J/J₀ + 1)/q. The efficiency is the greatest power on the diode's curve, J × V × the fill factor, over the sunlight's. All the sunlight above the gap would give 34.6 mA/cm² and 33.7%, which is Shockley and Queisser's limit. Defects, reflection and transport are left out.

| Thickness (nm) | J (mA/cm²) | Share of the light above the gap (%) | V (V) | Fill factor | Efficiency (%) |
| --- | --- | --- | --- | --- | --- |
| 50 | 16.04 | 46 | 1.074 | 0.888 | 15.3 |
| 100 | 21.27 | 62 | 1.082 | 0.889 | 20.4 |
| 200 | 25.07 | 73 | 1.086 | 0.889 | 24.2 |
| 500 | 28.75 | 83 | 1.089 | 0.890 | 27.9 |
| 1000 | 30.56 | 88 | 1.091 | 0.890 | 29.6 |
| 2000 | 31.64 | 92 | 1.092 | 0.890 | 30.7 |
| 5000 | 32.62 | 94 | 1.093 | 0.890 | 31.7 |

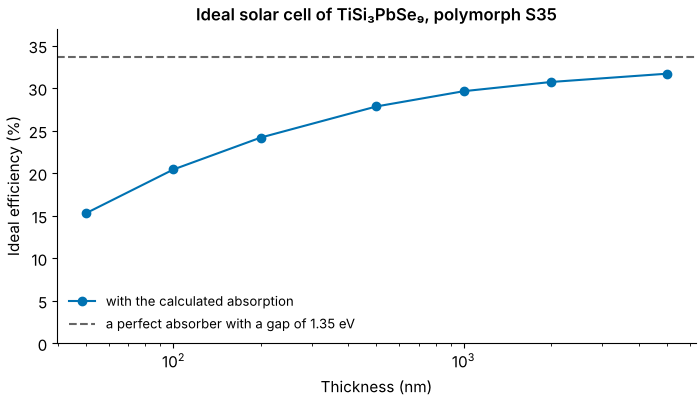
An ideal solar cell's efficiency against the film's thickness, with two passes of the light and a perfect absorber's dark current.

#### Error bars

Each value was found again from the coarser mesh's spectrum, and with the gap raised by its own error bar. Its error bar is the root of the sum of the two changes' squares. That covers the sampling of the Brillouin zone alone. The last column has each value with r²SCAN+rVV10's own gap, and so shows how much it hangs on the functional. Neither covers excitons, local fields or the lattice's motion.

|  | Finer mesh | Coarser mesh | Gap raised by its error bar | ± | With no shift |
| --- | --- | --- | --- | --- | --- |
| Mean electronic permittivity after the shift | 7.801 | 7.809 | 7.795 | 0.010 | 8.758 |
| Least principal permittivity | 7.173 | 7.328 | 7.168 | 0.155 | 7.965 |
| Greatest principal permittivity | 8.794 | 8.650 | 8.786 | 0.145 | 10.062 |
| Mean index at 1064 nm | 2.9295 | 2.9227 | 2.9275 | 0.0071 | – |
| Birefringence at 1064 nm without local fields | 0.3832 | 0.3133 | 0.3819 | 0.0699 | – |
| Energy at which absorption first reaches 1 per µm (eV) | 1.510 | 1.608 | 1.514 | 0.098 | 1.024 |
| Absorption 0.5 eV above the least direct gap (1/µm) | 7.99 | 7.42 | 8.01 | 0.57 | 5.67 |
| Absorption 1 eV above the least direct gap (1/µm) | 15.01 | 14.67 | 15.02 | 0.35 | 11.51 |
| Ideal solar efficiency of a 500 nm film (%) | 27.85 | 25.23 | 27.84 | 2.62 | 23.36 |
| Ideal solar efficiency of a 2 µm film (%) | 30.73 | 28.77 | 30.72 | 1.96 | 25.70 |
| Solar limit of a perfect absorber with the same gap (%) | 33.65 | 33.65 | 33.64 | 0.01 | 26.56 |
| Reflectance at 589 nm (%) | 28.11 | 28.69 | 28.22 | 0.58 | 26.53 |

The error bar of HSE06's gaps is the 0.0043 eV between its two meshes, and covers the mesh alone.

#### Limits

The shift rests on HSE06. Another hybrid can give another gap, which the error bars don't cover.

The exciton's radius is too small for the hydrogen model, so its binding is only a rough size.

Local fields differ between the axes, so they can change the birefringence by far more than its error bar here. A self-consistent response to a field includes them, and this spectrum doesn't.

Gaussians at a few k-points give the absorption just above the edge as separate bumps, and what they spill under the least direct gap is cut from ε₂ but kept in ε₁. So the onset and any thin film's efficiency are rough.



Further known sources of error: the limited number of empty bands.

## Carrier masses of TiSi3PbSe9 (S35)

The bands are VASP's, in r²SCAN, with a Hubbard U where the polymorph has one.

The values are those of state S35, which stands for the polymorph.

### The bands

The cell, in Å, is the one relaxed in r²SCAN+rVV10, with 56 atoms. Tensors below are in its Cartesian frame, directions in square brackets are the nearest short multiples of its vectors, within 8°, and k-points are fractions of its reciprocal vectors.

```
    6.1743     0.0294     0.0000
   -2.2203    14.3393     0.0202
   -1.1084    -1.7071    16.8816
```

The density was found in r²SCAN without spin–orbit coupling, in VASP, with plane waves to 500 eV on a 4×2×2 mesh. rVV10, which serves the forces, is left out.

VASP printed these iterations, with the energy, its change and the residuals:

```
       N       E                     dE             d eps       ncg     rms          rms(c)
DAV:   1    -0.943099892119E+03   -0.94310E+03   -0.10502E+01  9090   0.184E+01    0.788E+00
DAV:   2    -0.943358888426E+03   -0.25900E+00   -0.46895E+00  9120   0.197E+01    0.116E+01
DAV:   3    -0.941633821004E+03    0.17251E+01   -0.39099E+00  9000   0.193E+01    0.403E+00
DAV:   4    -0.941702995311E+03   -0.69174E-01   -0.59943E-01 10210   0.533E+00    0.267E+00
DAV:   5    -0.941654512571E+03    0.48483E-01   -0.30245E-01  9820   0.360E+00    0.108E+00
DAV:   6    -0.941630736795E+03    0.23776E-01   -0.10217E-01  9200   0.212E+00    0.512E-01
DAV:   7    -0.941632078206E+03   -0.13414E-02   -0.35115E-02  9390   0.788E-01    0.132E-01
DAV:   8    -0.941631961411E+03    0.11680E-03   -0.32120E-03  9380   0.324E-01    0.913E-02
DAV:   9    -0.941631967075E+03   -0.56643E-05   -0.70096E-04  7890   0.118E-01    0.227E-02
DAV:  10    -0.941631965004E+03    0.20718E-05   -0.85469E-05  4930   0.678E-02
   1 F= -.94163197E+03 E0= -.94163197E+03  d E =-.455801E-75
```

Transport needs the bands' slopes within a few kT of each edge, which a uniform mesh smooths over where a valley is narrow. So the levels were found on an 8×4×4 mesh, and its spacing was then halved, up to three times, wherever a band bends sharply near an edge. That gave 156 distinct k-points, 68 of them on the uniform mesh. 22 valence and 10 conduction bands come within 1.2 eV of the edges, and BoltzTraP2 fitted each by a Fourier series that reaches 125 Å in real space. The density, the levels and the fit took 6550 s on 60 CPUs (AMD EPYC).

These are the levels in eV that VASP returned at those k-points, beginning with the nearest to either edge. V1 is the highest valence level and C1 the lowest conduction level.

| k | V3 | V2 | V1 | C1 | C2 | C3 |
| --- | --- | --- | --- | --- | --- | --- |
| (0, 0, 0.25) | 2.0462 | 2.2532 | 2.3744 | 3.2445 | 3.3217 | 3.5831 |
| (0, 0, 0.125) | 2.0538 | 2.2557 | 2.3744 | 3.2444 | 3.3201 | 3.5855 |
| (0, 0, 0) | 2.0569 | 2.2567 | 2.3743 | 3.2445 | 3.3194 | 3.5864 |
| (0, 0, 0.5) | 2.0346 | 2.2496 | 2.3743 | 3.2448 | 3.3242 | 3.5797 |
| (0, 0, 0.375) | 2.0381 | 2.2507 | 2.3743 | 3.2447 | 3.3234 | 3.5807 |
| (0.25, 0, 0.25) | 2.0148 | 2.0751 | 2.1285 | 3.2130 | 3.3198 | 3.5031 |
| (0, 0.125, 0.25) | 2.0529 | 2.2579 | 2.3704 | 3.2452 | 3.3178 | 3.5864 |
| (0, 0.125, 0.125) | 2.0547 | 2.2603 | 2.3696 | 3.2451 | 3.3161 | 3.5881 |
| (0, 0.125, 0.375) | 2.0488 | 2.2560 | 2.3695 | 3.2458 | 3.3194 | 3.5839 |
| (0.25, 0, 0.5) | 1.9925 | 2.0915 | 2.1338 | 3.2153 | 3.3204 | 3.5068 |
| (0, 0.125, 0) | 2.0514 | 2.2617 | 2.3680 | 3.2456 | 3.3154 | 3.5878 |
| (0, 0.125, 0.5) | 2.0440 | 2.2558 | 2.3677 | 3.2465 | 3.3200 | 3.5821 |
| (0, 0.125, −0.125) | 2.0426 | 2.2614 | 2.3665 | 3.2462 | 3.3159 | 3.5860 |
| (0.25, 0, 0) | 2.0151 | 2.0965 | 2.1275 | 3.2173 | 3.3216 | 3.5060 |
| (0, 0.125, −0.375) | 2.0378 | 2.2573 | 2.3661 | 3.2468 | 3.3191 | 3.5822 |
| (0, 0.125, −0.25) | 2.0345 | 2.2597 | 2.3657 | 3.2467 | 3.3174 | 3.5838 |
| (0.25, 0, −0.25) | 1.9949 | 2.1090 | 2.1358 | 3.2195 | 3.3221 | 3.5098 |
| (0.25, −0.25, 0.5) | 2.0235 | 2.0552 | 2.1629 | 3.2218 | 3.3170 | 3.5126 |
| (0.25, −0.25, 0.25) | 2.0360 | 2.0593 | 2.1393 | 3.2220 | 3.3177 | 3.5116 |
| (0.25, −0.25, −0.25) | 2.0195 | 2.0675 | 2.1699 | 3.2257 | 3.3168 | 3.5118 |
| (0.375, 0, 0.25) | 1.9746 | 2.0147 | 2.1044 | 3.2257 | 3.2872 | 3.4257 |
| (0.375, 0, 0.5) | 1.9799 | 2.0175 | 2.0781 | 3.2258 | 3.2869 | 3.4306 |
| (0.25, −0.25, 0) | 2.0417 | 2.0739 | 2.1443 | 3.2259 | 3.3176 | 3.5114 |
| (0.375, −0.25, 0.5) | 2.0036 | 2.0427 | 2.0573 | 3.2262 | 3.2858 | 3.4581 |
| (0, 0.25, 0.25) | 2.0493 | 2.2706 | 2.3550 | 3.2492 | 3.3069 | 3.5924 |
| (0, 0.25, 0.125) | 2.0479 | 2.2722 | 2.3541 | 3.2486 | 3.3054 | 3.5927 |
| (0, 0.25, 0.375) | 2.0481 | 2.2698 | 2.3536 | 3.2505 | 3.3083 | 3.5905 |
| (0.375, −0.25, 0.25) | 1.9882 | 2.0526 | 2.0642 | 3.2301 | 3.2850 | 3.4563 |
| (0.375, −0.25, −0.25) | 2.0067 | 2.0496 | 2.0604 | 3.2302 | 3.2848 | 3.4578 |
| (0.375, 0, 0) | 2.0005 | 2.0323 | 2.0963 | 3.2316 | 3.2873 | 3.4242 |
| (0.375, 0, −0.25) | 2.0084 | 2.0365 | 2.0692 | 3.2316 | 3.2871 | 3.4288 |
| (0, 0.25, 0) | 2.0421 | 2.2735 | 2.3515 | 3.2491 | 3.3046 | 3.5913 |
| (0, 0.25, 0.5) | 2.0444 | 2.2704 | 2.3506 | 3.2517 | 3.3086 | 3.5885 |
| (0.375, −0.25, 0) | 2.0157 | 2.0544 | 2.0667 | 3.2341 | 3.2839 | 3.4563 |
| (0, 0.25, −0.125) | 2.0322 | 2.2741 | 2.3488 | 3.2505 | 3.3048 | 3.5893 |
| (0, 0.25, −0.375) | 2.0367 | 2.2720 | 2.3481 | 3.2522 | 3.3076 | 3.5876 |
| (0, 0.25, −0.25) | 2.0275 | 2.2735 | 2.3474 | 3.2517 | 3.3061 | 3.5879 |
| (0.25, 0.25, 0.25) | 2.0156 | 2.0573 | 2.1437 | 3.2367 | 3.2936 | 3.4910 |
| (0.25, 0.25, 0) | 2.0197 | 2.0701 | 2.1408 | 3.2382 | 3.2943 | 3.4909 |
| (0.125, 0, 0.25) | 2.0146 | 2.1149 | 2.2337 | 3.2386 | 3.3256 | 3.5584 |
| (0.125, 0, 0) | 2.0284 | 2.1391 | 2.2455 | 3.2387 | 3.3284 | 3.5592 |
| (0.25, 0.25, 0.5) | 2.0235 | 2.0667 | 2.1477 | 3.2400 | 3.2954 | 3.4936 |
| (0.125, 0, 0.5) | 2.0211 | 2.1157 | 2.2345 | 3.2407 | 3.3297 | 3.5591 |
| (0.125, 0, −0.25) | 2.0300 | 2.1389 | 2.2477 | 3.2407 | 3.3324 | 3.5599 |
| (0.25, 0.25, −0.25) | 2.0174 | 2.0862 | 2.1430 | 3.2416 | 3.2960 | 3.4935 |
| (0.375, 0.25, 0.25) | 2.0022 | 2.0122 | 2.1083 | 3.2421 | 3.2738 | 3.4228 |
| (0.062, 0, 0.125) | 2.0406 | 2.2128 | 2.3349 | 3.2438 | 3.3213 | 3.5777 |
| (0.062, 0, 0) | 2.0486 | 2.2149 | 2.3341 | 3.2440 | 3.3224 | 3.5781 |
| (0.062, 0, 0.25) | 2.0330 | 2.2072 | 2.3331 | 3.2441 | 3.3218 | 3.5763 |
| (0.062, 0, −0.125) | 2.0513 | 2.2123 | 2.3315 | 3.2444 | 3.3246 | 3.5774 |
| (0.062, 0, 0.375) | 2.0301 | 2.2017 | 2.3297 | 3.2446 | 3.3238 | 3.5748 |
| (0.062, 0, −0.25) | 2.0458 | 2.2072 | 2.3284 | 3.2448 | 3.3265 | 3.5758 |
| (0.062, 0, 0.5) | 2.0325 | 2.1998 | 2.3269 | 3.2451 | 3.3261 | 3.5739 |
| (0.062, 0, −0.375) | 2.0371 | 2.2022 | 2.3264 | 3.2451 | 3.3272 | 3.5744 |
| (0.062, 0.125, 0.125) | 2.0410 | 2.2136 | 2.3301 | 3.2451 | 3.3144 | 3.5804 |
| (0.375, 0.25, 0) | 2.0192 | 2.0325 | 2.1006 | 3.2453 | 3.2729 | 3.4198 |
| (0.375, 0.25, 0.5) | 2.0082 | 2.0530 | 2.0981 | 3.2453 | 3.2730 | 3.4254 |
| (0.062, −0.125, 0) | 2.0435 | 2.2239 | 2.3268 | 3.2453 | 3.3217 | 3.5792 |
| (0.062, −0.125, −0.125) | 2.0515 | 2.2209 | 2.3265 | 3.2453 | 3.3235 | 3.5796 |
| (0.062, 0.125, 0.25) | 2.0383 | 2.2088 | 2.3283 | 3.2455 | 3.3155 | 3.5797 |
| (0.062, 0.125, 0) | 2.0434 | 2.2161 | 2.3285 | 3.2456 | 3.3152 | 3.5798 |
| (0.062, −0.125, 0.125) | 2.0305 | 2.2221 | 2.3259 | 3.2457 | 3.3205 | 3.5777 |
| (0.062, −0.125, −0.25) | 2.0511 | 2.2152 | 2.3250 | 3.2457 | 3.3249 | 3.5785 |
| (0.125, −0.25, 0) | 2.0210 | 2.1588 | 2.2340 | 3.2458 | 3.3222 | 3.5660 |
| (0.375, 0.5, −0.25) | 2.0300 | 2.0502 | 2.0887 | 3.2460 | 3.2709 | 3.4461 |
| (0.375, 0.5, 0.5) | 2.0205 | 2.0536 | 2.0917 | 3.2463 | 3.2713 | 3.4486 |
| (0.062, −0.125, 0.25) | 2.0211 | 2.2167 | 2.3238 | 3.2463 | 3.3207 | 3.5763 |
| (0.062, 0.125, 0.375) | 2.0381 | 2.2049 | 2.3240 | 3.2464 | 3.3178 | 3.5782 |
| (0.062, −0.125, −0.375) | 2.0437 | 2.2102 | 2.3228 | 3.2464 | 3.3252 | 3.5766 |
| (0.062, 0.125, −0.125) | 2.0416 | 2.2155 | 2.3245 | 3.2465 | 3.3172 | 3.5784 |
| (0.062, −0.125, 0.375) | 2.0235 | 2.2111 | 2.3217 | 3.2467 | 3.3222 | 3.5753 |
| (0.125, −0.25, 0.25) | 2.0139 | 2.1389 | 2.2173 | 3.2468 | 3.3203 | 3.5644 |
| (0.062, −0.125, 0.5) | 2.0332 | 2.2085 | 2.3213 | 3.2468 | 3.3241 | 3.5754 |
| (0.5, 0, 0.5) | 1.9952 | 2.0139 | 2.0667 | 3.2469 | 3.2709 | 3.3890 |
| (0.062, 0.125, 0.5) | 2.0403 | 2.2047 | 2.3198 | 3.2472 | 3.3200 | 3.5768 |
| (0.062, 0.125, −0.25) | 2.0361 | 2.2124 | 2.3203 | 3.2473 | 3.3195 | 3.5770 |
| (0.125, −0.25, −0.25) | 2.0294 | 2.1470 | 2.2486 | 3.2476 | 3.3232 | 3.5701 |
| (0.062, 0.125, −0.375) | 2.0413 | 2.2081 | 2.3183 | 3.2476 | 3.3207 | 3.5764 |
| (0.375, 0.25, −0.25) | 2.0197 | 2.0615 | 2.0933 | 3.2484 | 3.2722 | 3.4223 |
| (0.125, −0.25, 0.5) | 2.0286 | 2.1265 | 2.2314 | 3.2487 | 3.3214 | 3.5678 |
| (0, 0.375, 0.25) | 2.0396 | 2.2850 | 2.3345 | 3.2568 | 3.2928 | 3.5978 |
| (0.062, −0.25, −0.125) | 2.0474 | 2.2367 | 2.3097 | 3.2492 | 3.3140 | 3.5846 |
| (0.5, 0, 0.25) | 1.9879 | 2.0045 | 2.0839 | 3.2494 | 3.2713 | 3.3840 |
| (0.062, −0.25, 0) | 2.0379 | 2.2392 | 2.3076 | 3.2494 | 3.3128 | 3.5831 |
| (0.5, 0.25, 0.25) | 2.0012 | 2.0270 | 2.0587 | 3.2497 | 3.2663 | 3.4101 |
| (0.375, 0.5, 0) | 2.0258 | 2.0374 | 2.0873 | 3.2499 | 3.2677 | 3.4470 |
| (0.062, −0.25, −0.25) | 2.0500 | 2.2317 | 2.3097 | 3.2501 | 3.3151 | 3.5847 |
| (0, 0.375, 0.125) | 2.0384 | 2.2859 | 2.3335 | 3.2553 | 3.2917 | 3.5967 |
| (0.375, 0.5, 0.25) | 2.0110 | 2.0250 | 2.0913 | 3.2502 | 3.2682 | 3.4495 |
| (0.062, 0.25, 0.125) | 2.0288 | 2.2220 | 2.3146 | 3.2503 | 3.3024 | 3.5844 |
| (0.062, −0.25, 0.125) | 2.0255 | 2.2376 | 2.3048 | 3.2503 | 3.3119 | 3.5814 |
| (0, 0.375, 0.375) | 2.0380 | 2.2853 | 2.3330 | 3.2590 | 3.2935 | 3.5975 |
| (0.125, 0.25, 0) | 2.0216 | 2.1399 | 2.2189 | 3.2508 | 3.3037 | 3.5597 |
| (0.5, 0.25, 0.5) | 2.0058 | 2.0376 | 2.0665 | 3.2508 | 3.2665 | 3.4119 |
| (0.062, 0.25, 0) | 2.0297 | 2.2252 | 2.3131 | 3.2508 | 3.3024 | 3.5830 |
| (0.062, 0.25, 0.25) | 2.0283 | 2.2187 | 2.3126 | 3.2511 | 3.3038 | 3.5847 |
| (0.125, 0.25, 0.25) | 2.0172 | 2.1194 | 2.2091 | 3.2513 | 3.3038 | 3.5616 |
| (0.062, −0.25, −0.375) | 2.0459 | 2.2274 | 2.3071 | 3.2513 | 3.3153 | 3.5832 |
| (0.062, −0.25, 0.25) | 2.0194 | 2.2332 | 2.3022 | 3.2514 | 3.3120 | 3.5804 |
| (0.5, 0, 0) | 1.9761 | 2.0225 | 2.0853 | 3.2522 | 3.2717 | 3.3793 |
| (0.062, 0.25, −0.125) | 2.0286 | 2.2269 | 2.3089 | 3.2522 | 3.3040 | 3.5814 |
| (0.062, −0.25, 0.375) | 2.0258 | 2.2285 | 2.3014 | 3.2522 | 3.3131 | 3.5804 |
| (0.062, −0.25, 0.5) | 2.0369 | 2.2261 | 2.3035 | 3.2522 | 3.3145 | 3.5814 |
| (0.062, 0.25, 0.375) | 2.0300 | 2.2173 | 2.3081 | 3.2526 | 3.3060 | 3.5838 |
| (0, 0.375, 0) | 2.0338 | 2.2874 | 2.3309 | 3.2554 | 3.2909 | 3.5950 |
| (0.25, 0.5, 0.5) | 2.0298 | 2.0431 | 2.1677 | 3.2533 | 3.2851 | 3.4965 |
| (0.062, 0.25, −0.25) | 2.0283 | 2.2265 | 2.3044 | 3.2536 | 3.3061 | 3.5808 |
| (0.125, 0.25, −0.25) | 2.0165 | 2.1557 | 2.2198 | 3.2537 | 3.3085 | 3.5600 |
| (0.25, 0.5, 0.25) | 2.0269 | 2.0531 | 2.1496 | 3.2537 | 3.2835 | 3.4954 |
| (0.5, 0.25, 0) | 2.0332 | 2.0387 | 2.0626 | 3.2537 | 3.2643 | 3.4068 |
| (0, 0.375, 0.5) | 2.0332 | 2.2868 | 2.3299 | 3.2605 | 3.2935 | 3.5962 |
| (0.062, 0.25, 0.5) | 2.0327 | 2.2194 | 2.3038 | 3.2538 | 3.3076 | 3.5823 |
| (0.125, 0.25, 0.5) | 2.0204 | 2.1345 | 2.2101 | 3.2541 | 3.3087 | 3.5618 |
| (0.062, 0.25, −0.375) | 2.0330 | 2.2234 | 2.3022 | 3.2542 | 3.3076 | 3.5811 |
| (0.25, 0.5, −0.25) | 2.0381 | 2.0554 | 2.1679 | 3.2546 | 3.2838 | 3.4946 |
| (0.5, 0.25, −0.25) | 2.0115 | 2.0452 | 2.0823 | 3.2547 | 3.2647 | 3.4085 |
| (0.25, 0.5, 0) | 2.0485 | 2.0546 | 2.1504 | 3.2550 | 3.2822 | 3.4937 |
| (0.5, 0.5, 0.25) | 2.0163 | 2.0406 | 2.0719 | 3.2550 | 3.2608 | 3.4459 |
| (0, 0.375, −0.125) | 2.0259 | 2.2887 | 2.3282 | 3.2571 | 3.2908 | 3.5938 |
| (0.062, −0.375, 0) | 2.0316 | 2.2560 | 2.2822 | 3.2560 | 3.2984 | 3.5875 |
| (0, 0.375, −0.375) | 2.0239 | 2.2883 | 2.3274 | 3.2607 | 3.2925 | 3.5947 |
| (0.5, 0.5, 0) | 2.0074 | 2.0460 | 2.0580 | 3.2563 | 3.2576 | 3.4459 |
| (0.062, −0.375, −0.125) | 2.0407 | 2.2543 | 2.2857 | 3.2563 | 3.2992 | 3.5892 |
| (0, 0.375, −0.25) | 2.0160 | 2.2891 | 2.3268 | 3.2593 | 3.2914 | 3.5938 |
| (0.062, −0.375, 0.125) | 2.0200 | 2.2545 | 2.2783 | 3.2573 | 3.2979 | 3.5866 |
| (0.5, 0.5, 0.5) | 2.0097 | 2.0505 | 2.0793 | 3.2579 | 3.2596 | 3.4457 |
| (0.062, −0.375, −0.25) | 2.0437 | 2.2503 | 2.2868 | 3.2579 | 3.3000 | 3.5908 |
| (0.062, −0.375, 0.25) | 2.0130 | 2.2515 | 2.2753 | 3.2592 | 3.2980 | 3.5869 |
| (0.062, 0.375, 0.125) | 2.0165 | 2.2340 | 2.2946 | 3.2593 | 3.2892 | 3.5879 |
| (0.062, 0.375, 0) | 2.0221 | 2.2382 | 2.2937 | 3.2594 | 3.2889 | 3.5862 |
| (0.062, −0.375, −0.375) | 2.0399 | 2.2469 | 2.2841 | 3.2599 | 3.3002 | 3.5910 |
| (0, 0.5, 0) | 2.0294 | 2.2972 | 2.3178 | 3.2603 | 3.2830 | 3.5965 |
| (0.062, −0.375, 0.375) | 2.0183 | 2.2484 | 2.2752 | 3.2607 | 3.2988 | 3.5881 |
| (0.062, 0.375, 0.25) | 2.0130 | 2.2317 | 2.2924 | 3.2609 | 3.2903 | 3.5892 |
| (0.062, −0.375, 0.5) | 2.0304 | 2.2463 | 2.2790 | 3.2610 | 3.2997 | 3.5897 |
| (0.062, 0.375, −0.125) | 2.0271 | 2.2421 | 2.2900 | 3.2611 | 3.2895 | 3.5854 |
| (0, 0.5, 0.125) | 2.0286 | 2.2968 | 2.3182 | 3.2615 | 3.2830 | 3.5971 |
| (0.062, 0.375, 0.375) | 2.0126 | 2.2325 | 2.2883 | 3.2630 | 3.2918 | 3.5894 |
| (0.062, 0.5, 0) | 2.0255 | 2.2560 | 2.2753 | 3.2632 | 3.2855 | 3.5884 |
| (0.062, 0.375, −0.25) | 2.0276 | 2.2435 | 2.2859 | 3.2633 | 3.2908 | 3.5857 |
| (0.062, 0.5, 0.125) | 2.0148 | 2.2508 | 2.2756 | 3.2642 | 3.2853 | 3.5893 |
| (0, 0.5, 0.25) | 2.0263 | 2.2964 | 2.3184 | 3.2645 | 3.2829 | 3.5984 |
| (0.062, 0.375, 0.5) | 2.0152 | 2.2364 | 2.2846 | 3.2645 | 3.2925 | 3.5884 |
| (0.062, 0.5, −0.125) | 2.0333 | 2.2611 | 2.2722 | 3.2645 | 3.2858 | 3.5888 |
| (0.062, 0.375, −0.375) | 2.0223 | 2.2411 | 2.2836 | 3.2646 | 3.2921 | 3.5869 |
| (0.125, 0.5, 0) | 2.0034 | 2.1650 | 2.2026 | 3.2659 | 3.2893 | 3.5643 |
| (0, 0.5, 0.375) | 2.0229 | 2.2968 | 2.3177 | 3.2674 | 3.2828 | 3.5998 |
| (0, 0.5, 0.5) | 2.0210 | 2.2972 | 2.3171 | 3.2687 | 3.2826 | 3.6004 |
| (0.062, 0.5, 0.25) | 2.0050 | 2.2485 | 2.2729 | 3.2670 | 3.2852 | 3.5909 |
| (0.062, 0.5, −0.25) | 2.0352 | 2.2632 | 2.2681 | 3.2673 | 3.2859 | 3.5902 |
| (0.125, 0.5, 0.25) | 1.9914 | 2.1468 | 2.1881 | 3.2681 | 3.2896 | 3.5671 |
| (0.125, 0.5, −0.25) | 2.0100 | 2.1657 | 2.2184 | 3.2698 | 3.2899 | 3.5663 |
| (0.062, 0.5, 0.375) | 2.0044 | 2.2503 | 2.2688 | 3.2698 | 3.2853 | 3.5924 |
| (0.062, 0.5, −0.375) | 2.0300 | 2.2607 | 2.2655 | 3.2700 | 3.2859 | 3.5919 |
| (0.062, 0.5, 0.5) | 2.0184 | 2.2553 | 2.2657 | 3.2711 | 3.2856 | 3.5928 |
| (0.125, 0.5, 0.5) | 2.0096 | 2.1471 | 2.2041 | 3.2720 | 3.2901 | 3.5691 |

BoltzTraP2 returned 2.3747 eV for the valence band's top and 3.2089 eV for the conduction band's bottom. Their difference is a gap of 0.834 eV, against 0.832 eV in the run that relaxed the cell, which had rVV10 and other settings. A semilocal gap is too narrow, and a hybrid functional widens it by mixing in exact exchange. In separate runs in our DFT code, the dielectric-dependent hybrid of r²SCAN made this state's gap 0.684 eV wider than r²SCAN did, so for transport the two sides were moved that much further apart. That matters only for carriers that heat excites across it, and leaves the masses as they are.

A series can swing between its points, so 40 further k-points beside the edges were calculated and kept out of the fit:

| k | V1 calculated | V1 fitted | C1 calculated | C1 fitted |
| --- | --- | --- | --- | --- |
| (0.004, −0.018, −0.011) | 2.3740 | 2.3740 | 3.2445 | 3.2445 |
| (−0.02, −0.013, 0.028) | 2.3697 | 2.3697 | 3.2445 | 3.2445 |
| (−0.012, 0.048, −0.071) | 2.3716 | 2.3716 | 3.2448 | 3.2447 |
| (−0.051, 0.088, 0.057) | 2.3425 | 2.3421 | 3.2448 | 3.2449 |
| (0.004, −0.018, 0.239) | 2.3741 | 2.3741 | 3.2446 | 3.2446 |
| (−0.02, −0.013, 0.278) | 2.3680 | 2.3675 | 3.2448 | 3.2448 |
| (−0.012, 0.048, 0.179) | 2.3716 | 2.3714 | 3.2444 | 3.2444 |
| (−0.051, 0.088, 0.307) | 2.3396 | 2.3391 | 3.2454 | 3.2454 |
| (0.004, −0.018, 0.489) | 2.3739 | 2.3740 | 3.2448 | 3.2448 |
| (−0.02, −0.013, −0.472) | 2.3694 | 2.3695 | 3.2449 | 3.2449 |
| (−0.012, 0.048, 0.429) | 2.3714 | 2.3712 | 3.2449 | 3.2449 |
| (−0.051, 0.088, −0.443) | 2.3389 | 2.3387 | 3.2460 | 3.2460 |
| (0.004, 0.232, −0.011) | 2.3541 | 2.3543 | 3.2486 | 3.2486 |
| (−0.02, 0.237, 0.028) | 2.3482 | 2.3476 | 3.2485 | 3.2484 |
| (−0.012, 0.298, −0.071) | 2.3393 | 2.3386 | 3.2519 | 3.2518 |
| (−0.051, 0.338, 0.057) | 2.3044 | 2.3030 | 3.2535 | 3.2531 |
| (0.004, 0.232, 0.239) | 2.3579 | 2.3580 | 3.2483 | 3.2484 |
| (−0.02, 0.237, 0.278) | 2.3504 | 2.3494 | 3.2489 | 3.2490 |
| (−0.012, 0.298, 0.179) | 2.3439 | 2.3435 | 3.2510 | 3.2508 |
| (−0.051, 0.338, 0.307) | 2.3057 | 2.3053 | 3.2558 | 3.2554 |
| (0.254, −0.018, −0.011) | 2.1257 | 2.1263 | 3.2169 | 3.2167 |
| (0.23, −0.013, 0.028) | 2.1341 | 2.1371 | 3.2186 | 3.2184 |
| (0.238, 0.048, −0.071) | 2.1316 | 2.1350 | 3.2214 | 3.2219 |
| (0.199, 0.088, 0.057) | 2.1460 | 2.1524 | 3.2272 | 3.2278 |
| (0.254, −0.018, 0.239) | 2.1267 | 2.1269 | 3.2122 | 3.2121 |
| (0.23, −0.013, 0.278) | 2.1352 | 2.1364 | 3.2156 | 3.2152 |
| (0.238, 0.048, 0.179) | 2.1335 | 2.1323 | 3.2170 | 3.2175 |
| (0.199, 0.088, 0.307) | 2.1481 | 2.1492 | 3.2267 | 3.2270 |
| (0.254, −0.018, 0.489) | 2.1321 | 2.1325 | 3.2140 | 3.2138 |
| (0.23, −0.013, −0.472) | 2.1508 | 2.1461 | 3.2185 | 3.2181 |
| (0.238, 0.048, 0.429) | 2.1366 | 2.1365 | 3.2181 | 3.2185 |
| (0.199, 0.088, −0.443) | 2.1624 | 2.1580 | 3.2301 | 3.2304 |
| (0.254, −0.018, −0.261) | 2.1358 | 2.1350 | 3.2186 | 3.2184 |
| (0.23, −0.013, −0.222) | 2.1529 | 2.1496 | 3.2216 | 3.2213 |
| (0.238, 0.048, −0.321) | 2.1422 | 2.1409 | 3.2224 | 3.2228 |
| (0.199, 0.088, −0.193) | 2.1617 | 2.1620 | 3.2307 | 3.2311 |
| (0.254, −0.268, 0.239) | 2.1383 | 2.1380 | 3.2234 | 3.2239 |
| (0.23, −0.263, 0.278) | 2.1514 | 2.1510 | 3.2262 | 3.2267 |
| (0.238, −0.202, 0.179) | 2.1392 | 2.1401 | 3.2207 | 3.2198 |
| (0.199, −0.162, 0.307) | 2.1630 | 2.1632 | 3.2256 | 3.2242 |

Over all the bands, weighted by how near each level is to its edge, the root mean square miss is 1.3 meV. The series overshoots the calculated edges by 4 meV at most.

### Valleys and band edges

A valley is a minimum of a band's distance from the gap. Minima with a barrier of under 15 meV between them count as one valley, which is placed at a point of symmetry if it holds one, and its depth is that of its lowest point. These lie within 0.3 eV of their edge. Copies are those that symmetry makes, less any that are joined in that way, and more copies or bands hold more carriers at the same energy.

| Carriers | k | Depth (eV) | Copies | Bands |
| --- | --- | --- | --- | --- |
| holes | (0, 0, 0.5) | 0.000 | 1 | 1 |
| holes | (0, 0.5, 0) | 0.077 | 1 | 1 |
| electrons | (−0.283, 0.083, −0.333) | 0.000 | 2 | 1 |
| electrons | (0.5, 0.5, 0) | 0.049 | 1 | 1 |
| electrons | (0.5, 0, 0) | 0.170 | 1 | 1 |
| electrons | (0.5, 0.5, 0) | 0.264 | 1 | 1 |

The highest valence band is 0.32 eV wide among the calculated points, and the lowest conduction band 0.06 eV.

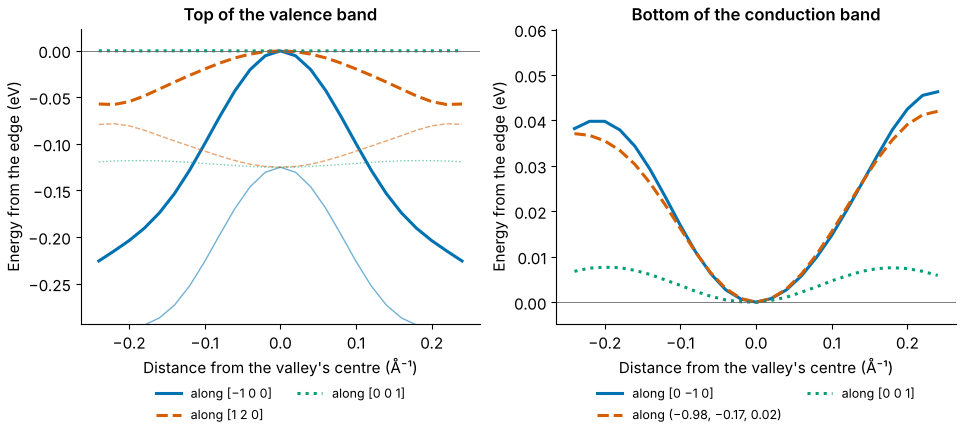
The interpolated bands of TiSi3PbSe9 (S35) near each edge, in r²SCAN, along the three principal axes of that side's conductivity. Thick lines are the band at the edge, and thin ones any of the next three that come into view. The two panels have their own scales.

The band at the holes' edge, in eV from that edge, through k = (0, 0, 0.5):

| Distance (Å⁻¹) | Along [−1 0 0] | Along [1 2 0] | Along [0 0 1] |
| --- | --- | --- | --- |
| −0.24 | −0.2256 | −0.0573 | −0.0003 |
| −0.22 | −0.2150 | −0.0579 | −0.0003 |
| −0.20 | −0.2038 | −0.0548 | −0.0004 |
| −0.18 | −0.1906 | −0.0487 | −0.0004 |
| −0.16 | −0.1741 | −0.0413 | −0.0003 |
| −0.14 | −0.1534 | −0.0338 | −0.0003 |
| −0.12 | −0.1283 | −0.0266 | −0.0003 |
| −0.10 | −0.0999 | −0.0198 | −0.0003 |
| −0.08 | −0.0705 | −0.0134 | −0.0003 |
| −0.06 | −0.0430 | −0.0079 | −0.0004 |
| −0.04 | −0.0204 | −0.0038 | −0.0004 |
| −0.02 | −0.0056 | −0.0012 | −0.0004 |
| 0.00 | −0.0004 | −0.0004 | −0.0004 |
| 0.02 | −0.0056 | −0.0012 | −0.0004 |
| 0.04 | −0.0204 | −0.0038 | −0.0004 |
| 0.06 | −0.0430 | −0.0079 | −0.0004 |
| 0.08 | −0.0705 | −0.0134 | −0.0003 |
| 0.10 | −0.0999 | −0.0198 | −0.0003 |
| 0.12 | −0.1283 | −0.0266 | −0.0003 |
| 0.14 | −0.1534 | −0.0338 | −0.0003 |
| 0.16 | −0.1741 | −0.0413 | −0.0003 |
| 0.18 | −0.1906 | −0.0487 | −0.0004 |
| 0.20 | −0.2038 | −0.0548 | −0.0004 |
| 0.22 | −0.2150 | −0.0579 | −0.0003 |
| 0.24 | −0.2256 | −0.0573 | −0.0003 |

Its rise is its mean move away from the gap at ±0.04 Å⁻¹, and a parabola has m/mₑ = 3.81 eV Å² × k² over that rise. These masses are the fitted series' at this one point, and the next section's average over all the warm carriers.

| Along | Rise (meV) | Mass (mₑ) |
| --- | --- | --- |
| [−1 0 0] | 20.00 | 0.30 |
| [1 2 0] | 3.40 | 1.8 |
| [0 0 1] | 0.00 | flat |

The band at the electrons' edge, in eV from that edge, through k = (−0.283, 0.083, −0.333):

| Distance (Å⁻¹) | Along [0 −1 0] | Along (−0.98, −0.17, 0.02) | Along [0 0 1] |
| --- | --- | --- | --- |
| −0.24 | 0.0382 | 0.0371 | 0.0068 |
| −0.22 | 0.0398 | 0.0367 | 0.0075 |
| −0.20 | 0.0398 | 0.0355 | 0.0077 |
| −0.18 | 0.0379 | 0.0334 | 0.0076 |
| −0.16 | 0.0343 | 0.0303 | 0.0070 |
| −0.14 | 0.0292 | 0.0262 | 0.0061 |
| −0.12 | 0.0232 | 0.0214 | 0.0049 |
| −0.10 | 0.0169 | 0.0162 | 0.0037 |
| −0.08 | 0.0111 | 0.0110 | 0.0024 |
| −0.06 | 0.0063 | 0.0065 | 0.0013 |
| −0.04 | 0.0027 | 0.0030 | 0.0005 |
| −0.02 | 0.0007 | 0.0008 | 0.0001 |
| 0.00 | 0.0000 | 0.0000 | 0.0000 |
| 0.02 | 0.0008 | 0.0008 | 0.0004 |
| 0.04 | 0.0027 | 0.0029 | 0.0011 |
| 0.06 | 0.0058 | 0.0062 | 0.0022 |
| 0.08 | 0.0099 | 0.0105 | 0.0034 |
| 0.10 | 0.0147 | 0.0155 | 0.0047 |
| 0.12 | 0.0203 | 0.0209 | 0.0058 |
| 0.14 | 0.0262 | 0.0263 | 0.0068 |
| 0.16 | 0.0322 | 0.0314 | 0.0074 |
| 0.18 | 0.0379 | 0.0357 | 0.0076 |
| 0.20 | 0.0425 | 0.0391 | 0.0074 |
| 0.22 | 0.0455 | 0.0412 | 0.0068 |
| 0.24 | 0.0463 | 0.0420 | 0.0059 |

Its rises and masses are found in the same way. A rise that is smaller than the fit's miss gives only a rough mass.

| Along | Rise (meV) | Mass (mₑ) |
| --- | --- | --- |
| [0 −1 0] | 2.70 | 2.3 |
| (−0.98, −0.17, 0.02) | 2.95 | 2.1 |
| [0 0 1] | 0.80 | 7.6 |

### Effective masses

The mass that counts for conduction averages over every valley and band that the carriers occupy. With one time τ between collisions, σ = ne²τ/m, so the calculated σ/τ and n give the tensor 1/m without any knowledge of τ.

For holes at 300 K, BoltzTraP2 returned these densities and conductivities, with σ/τ in 10¹⁶ S/(m s):

| Fermi level into the band (eV) | Holes per cm³ | xx | xy | xz | yy | yz | zz |
| --- | --- | --- | --- | --- | --- | --- | --- |
| −0.220 | 1.15×10¹⁶ | 0.0852 | −0.0021 | 0.0002 | 0.0105 | 0.0000 | 0.0004 |
| −0.200 | 2.49×10¹⁶ | 0.1848 | −0.0046 | 0.0004 | 0.0228 | −0.0001 | 0.0008 |
| −0.180 | 5.40×10¹⁶ | 0.4004 | −0.0099 | 0.0009 | 0.0494 | −0.0002 | 0.0017 |
| −0.160 | 1.17×10¹⁷ | 0.8674 | −0.0214 | 0.0020 | 0.1071 | −0.0004 | 0.0036 |
| −0.140 | 2.53×10¹⁷ | 1.8780 | −0.0463 | 0.0044 | 0.2317 | −0.0009 | 0.0077 |
| −0.120 | 5.48×10¹⁷ | 4.0603 | −0.1000 | 0.0095 | 0.5007 | −0.0020 | 0.0168 |
| −0.100 | 1.18×10¹⁸ | 8.7527 | −0.2149 | 0.0204 | 1.0778 | −0.0043 | 0.0361 |
| −0.080 | 2.53×10¹⁸ | 18.7496 | −0.4573 | 0.0438 | 2.3019 | −0.0092 | 0.0773 |
| −0.060 | 5.37×10¹⁸ | 39.6442 | −0.9534 | 0.0927 | 4.8357 | −0.0195 | 0.1632 |
| −0.040 | 1.11×10¹⁹ | 81.6892 | −1.9073 | 0.1915 | 9.8324 | −0.0404 | 0.3355 |
| −0.020 | 2.21×10¹⁹ | 160.6390 | −3.5322 | 0.3786 | 18.8372 | −0.0800 | 0.6580 |
| 0.000 | 4.11×10¹⁹ | 293.5420 | −5.7466 | 0.6993 | 32.8383 | −0.1481 | 1.2026 |
| +0.020 | 7.05×10¹⁹ | 487.8800 | −7.7266 | 1.1862 | 50.6076 | −0.2531 | 2.0278 |

Between those rows, the 1.0×10¹⁷ holes per cm³ of a net doping of 10¹⁷ have this σ/τ, in the same unit:

```
    0.7419    -0.0183     0.0017
   -0.0183     0.0916    -0.0004
    0.0017    -0.0004     0.0031
```

Dividing by ne²/mₑ = 0.2818, also in that unit, gives 1/m in 1/mₑ:

```
    2.633    -0.065     0.006
   -0.065     0.325    -0.001
    0.006    -0.001     0.011
```

Its principal masses are 0.38 along [1 0 0], 3.1 along [1 2 0] and over 30 along [0 0 1]. The conductivity mass of grains side by side is their harmonic mean, 1.01 mₑ. The Fermi level lies 0.164 eV from the edge, inside the gap, where one parabolic band of free electrons would hold 4.40×10¹⁶ per cm³. The density-of-states mass is therefore (1.00×10¹⁷/4.40×10¹⁶)^(2/3) = 1.73 mₑ.

With four different tenths of the k-points left out of the fit, though never the two at the edges, the conductivity mass is 1.012, 1.012, 1.013 and 1.012. Its largest change, 0.0025 mₑ, is taken as the error from the sampling.

For electrons at 300 K, BoltzTraP2 returned these densities and conductivities, with σ/τ in 10¹⁶ S/(m s):

| Fermi level into the band (eV) | Electrons per cm³ | xx | xy | xz | yy | yz | zz |
| --- | --- | --- | --- | --- | --- | --- | --- |
| −0.268 | 1.44×10¹⁶ | 0.0035 | −0.0002 | −0.0001 | 0.0047 | 0.0001 | 0.0002 |
| −0.248 | 3.12×10¹⁶ | 0.0076 | −0.0005 | −0.0002 | 0.0102 | 0.0001 | 0.0005 |
| −0.228 | 6.76×10¹⁶ | 0.0165 | −0.0010 | −0.0004 | 0.0221 | 0.0003 | 0.0010 |
| −0.208 | 1.47×10¹⁷ | 0.0358 | −0.0022 | −0.0009 | 0.0480 | 0.0006 | 0.0022 |
| −0.188 | 3.18×10¹⁷ | 0.0775 | −0.0047 | −0.0020 | 0.1039 | 0.0013 | 0.0048 |
| −0.168 | 6.89×10¹⁷ | 0.1679 | −0.0101 | −0.0042 | 0.2252 | 0.0028 | 0.0103 |
| −0.148 | 1.49×10¹⁸ | 0.3635 | −0.0220 | −0.0092 | 0.4876 | 0.0061 | 0.0223 |
| −0.128 | 3.23×10¹⁸ | 0.7857 | −0.0475 | −0.0199 | 1.0542 | 0.0131 | 0.0482 |
| −0.108 | 6.98×10¹⁸ | 1.6926 | −0.1026 | −0.0427 | 2.2727 | 0.0282 | 0.1038 |
| −0.088 | 1.50×10¹⁹ | 3.6204 | −0.2205 | −0.0911 | 4.8690 | 0.0601 | 0.2213 |
| −0.068 | 3.22×10¹⁹ | 7.6285 | −0.4693 | −0.1907 | 10.2943 | 0.1257 | 0.4635 |
| −0.048 | 6.78×10¹⁹ | 15.5888 | −0.9791 | −0.3847 | 21.1843 | 0.2530 | 0.9355 |

Between those rows, the 1.0×10¹⁷ electrons per cm³ of a net doping of 10¹⁷ have this σ/τ, in the same unit:

```
    0.024398    -0.001473    -0.000617
   -0.001473     0.032715     0.000408
   -0.000617     0.000408     0.001500
```

Dividing by ne²/mₑ = 0.2818, also in that unit, gives 1/m in 1/mₑ:

```
    0.08658    -0.00523    -0.00219
   -0.00523     0.11610     0.00145
   -0.00219     0.00145     0.00532
```

Its principal masses are 8.5 along [0 1 0], 12 along (0.99, 0.17, −0.02) and over 30 along [0 0 1]. The conductivity mass of grains side by side is their harmonic mean, 14.4 mₑ. The Fermi level lies 0.218 eV from the edge, inside the gap, where one parabolic band of free electrons would hold 5.43×10¹⁵ per cm³. The density-of-states mass is therefore (1.00×10¹⁷/5.43×10¹⁵)^(2/3) = 6.97 mₑ.

With four different tenths of the k-points left out of the fit, though never the two at the edges, the conductivity mass is 14.45, 14.40, 14.69 and 14.58. Its largest change, 0.27 mₑ, is taken as the error from the sampling. BoltzTraP2's four fits and sums, for both carriers, took 10 s on 4 CPUs (AMD EPYC).

Hotter carriers reach further from the edge, where a band is no longer a parabola and other valleys begin:

| Carriers | T (K) | Lightest | Middle | Heaviest | Conductivity mass | Density-of-states mass |
| --- | --- | --- | --- | --- | --- | --- |
| holes | 300 | 0.380 | 3.09 | over 30 | 1.01 | 1.73 |
| holes | 600 | 0.532 | 5.78 | over 30 | 1.45 | 1.63 |
| holes | 900 | 0.842 | 9.75 | over 30 | 2.29 | 1.73 |
| electrons | 300 | 8.55 | 11.7 | over 30 | 14.4 | 6.97 |
| electrons | 600 | 16.0 | 22.7 | over 30 | 27.6 | 5.79 |
| electrons | 900 | 23.0 | 28.0 | over 30 | over 30 | 4.84 |

### The undoped crystal

A band holds carriers as N = 2(m kT/2πħ²)^(3/2) levels at its edge would, with m the density-of-states mass above. Heat then excites nᵢ = √(N_c N_v) exp(−E_g/2kT) of each kind. The gap is 0.834 + 0.684 = 1.518 eV, with the correction from the dielectric-dependent hybrid of r²SCAN, and is kept at its value for atoms at rest. Hybrids differ in how much exact exchange they mix in, and so in the gap. In the calculation of this polymorph's optics, HSE06 widens it by 1.353 − 0.830 = 0.523 eV. That would multiply nᵢ at 300 K by exp((0.684 − 0.523) eV/2kT), which is about 23, and shows how uncertain nᵢ is.

| T (K) | N_c (per cm³) | N_v (per cm³) | E_g/2kT | nᵢ (per cm³) | Fermi level above the valence top (eV) |
| --- | --- | --- | --- | --- | --- |
| 300 | 4.62×10²⁰ | 5.70×10¹⁹ | 29.36 | 2.87×10⁷ | 0.732 |
| 600 | 9.89×10²⁰ | 1.47×10²⁰ | 14.68 | 1.60×10¹⁴ | 0.710 |
| 900 | 1.39×10²¹ | 2.98×10²⁰ | 9.79 | 3.61×10¹⁶ | 0.699 |

### Limits

A mass's error bar is its largest change when a tenth of the k-points is left out of the fit. That covers the sampling alone, and not the functional or the model. Along [1 2 0] and [0 0 1] the holes' mass is over 3, so their motion that way would be by hopping, and band transport's values along it aren't to be believed. Two of the electrons' bands meet within 0.1 eV of the edge. The series rounds such a crossing, which can move the mass by more than its error bar. Spin–orbit coupling is left out of S35, though heavy elements make up much of a band edge in the run that relaxed the cell, so that side's mass is uncertain. No Boltzmann mobility is given for holes. It would need the static permittivity and the elastic constants of this cell from DFT. No Boltzmann mobility is given for electrons. The electrons' conductivity mass is over 3 electron masses, so they would go only about an atomic spacing between collisions, and band transport doesn't describe them. Whether the crystal can be doped is a question for its defects.

## Thermoelectric transport in TiSi3PbSe9 (S35)

The bands are VASP's, in r²SCAN, with a Hubbard U where the polymorph has one.

The values are those of state S35, which stands for the polymorph. The bands, and any rates of scattering, are those of the calculation of the carriers.

### From the bands alone

The Seebeck coefficient S is the mean entropy that a carrier takes with it, over its charge. It depends on how the time between collisions changes with energy, and not on its size, so with few carriers, all of one kind, the bands nearly settle it. Rigid bands are filled to each doping. Two simple models show how much it hangs on the scattering: one time for all carriers, and a rate in proportion to the density of states, as sound waves give. σ/τ is the conductivity for each second of that one time. A mean S is tr(σS)/tr σ, in which each direction counts by its conductivity, so off-diagonal terms can put it outside the three entries shown. The second model's rate can turn the sign of S, which is that model's doing and no prediction. Where heat excites about as many carriers as the doping gives, electrons and holes cancel in S, which then hangs on the gap and on the ratio of their times.

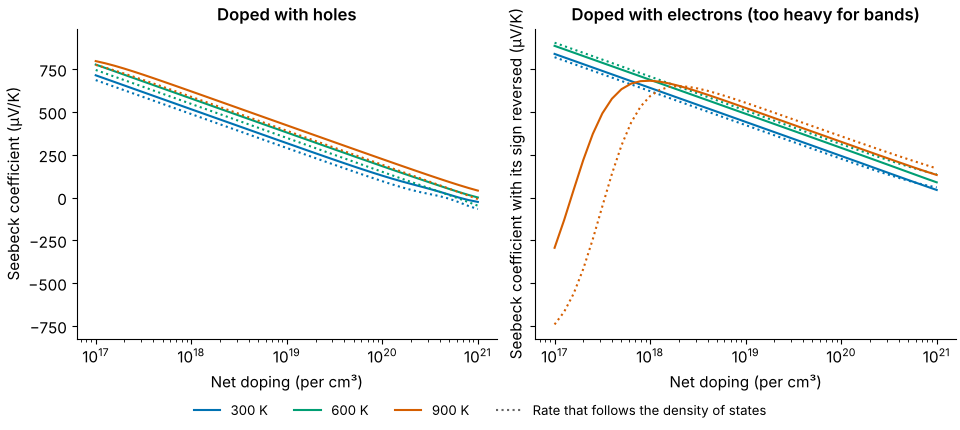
The Seebeck coefficient of TiSi3PbSe9 (S35) from its bands alone, for grains side by side. Solid lines give every carrier the same time between collisions, and dotted ones a rate of scattering in proportion to the density of states. Where the carriers are too heavy for bands, the values are only formal.

With holes, BoltzTraP2's sums give the following, with S in μV/K:

| T (K) | Net doping per cm³ | Fermi level into the band (eV) | S xx | S yy | S zz | Mean S | Mean S in the second model | σ/τ (S/(m s)) |
| --- | --- | --- | --- | --- | --- | --- | --- | --- |
| 300 | 10¹⁷ | −0.164 | +718 | +682 | +742 | +714 | +686 | 2.79×10¹⁵ |
| 300 | 3×10¹⁷ | −0.136 | +623 | +587 | +648 | +619 | +591 | 8.36×10¹⁵ |
| 300 | 10¹⁸ | −0.104 | +520 | +483 | +544 | +515 | +487 | 2.79×10¹⁶ |
| 300 | 3×10¹⁸ | −0.076 | +425 | +388 | +451 | +421 | +393 | 8.34×10¹⁶ |
| 300 | 10¹⁹ | −0.043 | +322 | +285 | +350 | +318 | +289 | 2.76×10¹⁷ |
| 300 | 3×10¹⁹ | −0.010 | +229 | +189 | +265 | +224 | +195 | 8.07×10¹⁷ |
| 300 | 10²⁰ | +0.035 | +131 | +89 | +200 | +128 | +95 | 2.45×10¹⁸ |
| 300 | 3×10²⁰ | +0.100 | +55 | +16 | +169 | +53 | +22 | 5.65×10¹⁸ |
| 300 | 10²¹ | +0.222 | −34 | +50 | +67 | −26 | −67 | 6.43×10¹⁸ |
| 600 | 10¹⁷ | −0.377 | +778 | +749 | +914 | +776 | +745 | 1.94×10¹⁵ |
| 600 | 3×10¹⁷ | −0.320 | +683 | +654 | +819 | +682 | +650 | 5.83×10¹⁵ |
| 600 | 10¹⁸ | −0.258 | +580 | +551 | +716 | +578 | +547 | 1.94×10¹⁶ |
| 600 | 3×10¹⁸ | −0.201 | +485 | +456 | +621 | +483 | +452 | 5.81×10¹⁶ |
| 600 | 10¹⁹ | −0.138 | +381 | +353 | +518 | +380 | +348 | 1.92×10¹⁷ |
| 600 | 3×10¹⁹ | −0.078 | +287 | +259 | +426 | +285 | +253 | 5.63×10¹⁷ |
| 600 | 10²⁰ | −0.007 | +184 | +159 | +328 | +183 | +150 | 1.73×10¹⁸ |
| 600 | 3×10²⁰ | +0.074 | +90 | +83 | +240 | +92 | +57 | 4.08×10¹⁸ |
| 600 | 10²¹ | +0.194 | −14 | +89 | +150 | 0 | −48 | 6.01×10¹⁸ |
| 900 | 10¹⁷ | −0.612 | +800 | +731 | +957 | +797 | +774 | 1.38×10¹⁵ |
| 900 | 3×10¹⁷ | −0.534 | +719 | +714 | +883 | +721 | +690 | 3.75×10¹⁵ |
| 900 | 10¹⁸ | −0.442 | +617 | +622 | +782 | +620 | +588 | 1.23×10¹⁶ |
| 900 | 3×10¹⁸ | −0.356 | +522 | +529 | +688 | +525 | +494 | 3.68×10¹⁶ |
| 900 | 10¹⁹ | −0.262 | +419 | +425 | +585 | +422 | +390 | 1.22×10¹⁷ |
| 900 | 3×10¹⁹ | −0.176 | +324 | +332 | +490 | +327 | +295 | 3.58×10¹⁷ |
| 900 | 10²⁰ | −0.076 | +220 | +235 | +387 | +224 | +191 | 1.11×10¹⁸ |
| 900 | 3×10²⁰ | +0.023 | +126 | +160 | +295 | +132 | +96 | 2.75×10¹⁸ |
| 900 | 10²¹ | +0.156 | +23 | +126 | +198 | +40 | −9 | 4.99×10¹⁸ |

With four different tenths of the k-points left out of the fit, the mean S at 300 K and 10¹⁹ holes per cm³ is +317.3, +317.4, +317.6 and +317.2.

With electrons, which are too heavy for band transport, so that these are formal values, BoltzTraP2's sums give the following, with S in μV/K:

| T (K) | Net doping per cm³ | Fermi level into the band (eV) | S xx | S yy | S zz | Mean S | Mean S in the second model | σ/τ (S/(m s)) |
| --- | --- | --- | --- | --- | --- | --- | --- | --- |
| 300 | 10¹⁷ | −0.218 | −832 | −845 | −808 | −839 | −820 | 1.95×10¹⁴ |
| 300 | 3×10¹⁷ | −0.190 | −737 | −751 | −714 | −744 | −725 | 5.86×10¹⁴ |
| 300 | 10¹⁸ | −0.159 | −633 | −647 | −610 | −640 | −621 | 1.95×10¹⁵ |
| 300 | 3×10¹⁸ | −0.130 | −538 | −552 | −515 | −546 | −526 | 5.85×10¹⁵ |
| 300 | 10¹⁹ | −0.099 | −435 | −449 | −411 | −442 | −423 | 1.94×10¹⁶ |
| 300 | 3×10¹⁹ | −0.070 | −340 | −354 | −317 | −347 | −329 | 5.72×10¹⁶ |
| 300 | 10²⁰ | −0.038 | −236 | −250 | −212 | −243 | −226 | 1.81×10¹⁷ |
| 300 | 3×10²⁰ | −0.005 | −140 | −154 | −115 | −147 | −137 | 4.64×10¹⁷ |
| 300 | 10²¹ | +0.042 | −38 | −50 | +2 | −44 | −59 | 9.48×10¹⁷ |
| 600 | 10¹⁷ | −0.476 | −894 | −882 | −853 | −886 | −904 | 1.02×10¹⁴ |
| 600 | 3×10¹⁷ | −0.419 | −800 | −787 | −758 | −791 | −810 | 3.06×10¹⁴ |
| 600 | 10¹⁸ | −0.357 | −696 | −683 | −654 | −687 | −706 | 1.02×10¹⁵ |
| 600 | 3×10¹⁸ | −0.300 | −601 | −588 | −559 | −593 | −612 | 3.06×10¹⁵ |
| 600 | 10¹⁹ | −0.237 | −498 | −485 | −456 | −489 | −508 | 1.02×10¹⁶ |
| 600 | 3×10¹⁹ | −0.180 | −403 | −390 | −360 | −394 | −414 | 3.02×10¹⁶ |
| 600 | 10²⁰ | −0.116 | −300 | −285 | −255 | −290 | −311 | 9.78×10¹⁶ |
| 600 | 3×10²⁰ | −0.054 | −207 | −187 | −157 | −194 | −221 | 2.69×10¹⁷ |
| 600 | 10²¹ | +0.030 | −116 | −71 | −40 | −89 | −135 | 6.68×10¹⁷ |
| 900 | 10¹⁷ | −0.731 | +565 | −512 | +363 | +294 | +741 | 2.28×10¹⁴ |
| 900 | 3×10¹⁷ | −0.654 | −233 | −740 | −430 | −466 | +95 | 2.83×10¹⁴ |
| 900 | 10¹⁸ | −0.561 | −670 | −694 | −641 | −682 | −592 | 7.74×10¹⁴ |
| 900 | 3×10¹⁸ | −0.476 | −648 | −604 | −581 | −623 | −639 | 2.27×10¹⁵ |
| 900 | 10¹⁹ | −0.382 | −552 | −501 | −481 | −523 | −553 | 7.55×10¹⁵ |
| 900 | 3×10¹⁹ | −0.297 | −459 | −406 | −386 | −429 | −461 | 2.25×10¹⁶ |
| 900 | 10²⁰ | −0.201 | −356 | −301 | −281 | −325 | −358 | 7.35×10¹⁶ |
| 900 | 3×10²⁰ | −0.110 | −265 | −204 | −184 | −231 | −266 | 2.09×10¹⁷ |
| 900 | 10²¹ | +0.009 | −177 | −89 | −74 | −132 | −170 | 5.78×10¹⁷ |

With four different tenths of the k-points left out of the fit, the mean S at 300 K and 10¹⁹ electrons per cm³ is −441.3, −441.8, −442.1 and −441.9.

### Limits

The error bar on a Seebeck coefficient from the bands alone is its largest change when a tenth of the k-points is left out of the fit. That covers the sampling alone, and not the functional or the model. Along [1 2 0] and [0 0 1] the holes' mass is over 3, so their motion that way would be by hopping, and band transport's values along it aren't to be believed. Two of the electrons' bands meet within 0.1 eV of the edge. The series rounds such a crossing, which can move the mass by more than its error bar. Spin–orbit coupling is left out of S35, though heavy elements make up much of a band edge in the run that relaxed the cell, so that side's mass is uncertain. No power factor is given for holes. It would need the static permittivity and the elastic constants of this cell from DFT. No power factor is given for electrons. The electrons' conductivity mass is over 3 electron masses, so they would go only about an atomic spacing between collisions, and band transport doesn't describe them. The electrons are so heavy that they may hop, and the Seebeck coefficient of a band then doesn't apply. The bands are taken as rigid, and as they are at 0 K. Whether the crystal can be doped so far, or survives these temperatures, isn't decided here.
